# Simulated properties of NaInAgHgO2, polymorph S179

The nominal charges in NaInAgHgO2 are Na +1, In +1, Ag +1, Hg +1 and O -2. A structure search gave the polymorphs and their orderings their names. “The learned potential” is the interatomic potential of that search. These logs supplement a report on the compound, whose other calculations supply the inputs that aren't derived here.

S179, an ordered state, as relaxed in r²SCAN+rVV10 with no U, in fractional coordinates:
P1; a 3.228, b 5.586, c 20.685, α 90.1, β 90.0, γ 90.0
Na 0.870 0.032 0.992
Na 0.367 0.196 0.731
Na 0.370 0.532 0.992
Na 0.868 0.698 0.731
In 0.369 0.864 0.860
In 0.871 0.699 0.121
In 0.869 0.364 0.860
In 0.371 0.198 0.121
Ag 0.870 0.728 0.384
Ag 0.370 0.163 0.385
Ag 0.871 0.034 0.493
Ag 0.870 0.039 0.279
Hg 0.370 0.518 0.486
Hg 0.369 0.863 0.607
Hg 0.370 0.514 0.284
Hg 0.868 0.362 0.610
O 0.869 0.698 0.914
O 0.371 0.865 0.062
O 0.871 0.032 0.172
O 0.869 0.030 0.801
O 0.369 0.198 0.914
O 0.871 0.365 0.062
O 0.371 0.532 0.173
O 0.369 0.531 0.801
Na has 3 or 6 O at 2.35–2.47 Å; In has 6 O at 2.14–2.23 Å; Ag has 0 or 1 O at 2.20 Å; Hg has 0 or 1 O at 2.31 Å.
By those neighbours, the Na polyhedra share corners and edges with one another and form sheets; the In polyhedra share edges with one another and form sheets; no two Ag share an anion; no two Hg share an anion. All the bonds between cations and anions together form isolated groups and sheets.

A calculation below may use another cell or other axes, or relax the structure again.

## Charges and bonding of NaInAgHgO2 in polymorph S179

It is one ordered structure, in space group Pm.

Bader's analysis divides space at the surfaces across which the electron density has no gradient, so that each nucleus has a basin. The basins were found in the density of all electrons, rebuilt from the projector-augmented waves, with the weights of Yu and Trinkle in critic2. The smooth valence density was then added up in them, since a grid can't resolve the cusps at the nuclei.

The cell has 24 atoms, and these vectors in Å, which fix the axes x, y and z and all fractional coordinates: a₁ = (3.2279, 0.0001, 0.0004); a₂ = (-0.0004, 5.5864, 0.0031); a₃ = (-0.0156, -0.0334, 20.6854). The density is that of r²SCAN+rVV10 in VASP at 600 eV, on a 10×6×2 mesh of k-points, and is tabulated on a grid of 54×96×360 points.

```
       N       E                     dE             d eps       ncg     rms          rms(c)
DAV:   1    -0.449708181431E+03   -0.44971E+03   -0.90897E+00 38608   0.556E+01    0.115E+01
DAV:   2    -0.447644834972E+03    0.20633E+01   -0.42901E+01 38984   0.612E+01    0.143E+01
DAV:   3    -0.446592279027E+03    0.10526E+01   -0.34247E+00 41312   0.203E+01    0.534E+00
DAV:   4    -0.446503707844E+03    0.88571E-01   -0.67684E-01 40784   0.842E+00    0.349E+00
DAV:   5    -0.446459833219E+03    0.43875E-01   -0.23506E-01 41968   0.498E+00    0.219E+00
DAV:   6    -0.446453685168E+03    0.61481E-02   -0.91033E-02 39024   0.367E+00    0.989E-01
DAV:   7    -0.446445214704E+03    0.84705E-02   -0.44024E-02 41256   0.273E+00    0.379E-01
DAV:   8    -0.446447360213E+03   -0.21455E-02   -0.33058E-02 41384   0.124E+00    0.388E-01
DAV:   9    -0.446447669067E+03   -0.30885E-03   -0.44364E-03 41904   0.625E-01    0.363E-01
DAV:  10    -0.446447409509E+03    0.25956E-03   -0.78883E-04 32776   0.389E-01    0.264E-01
DAV:  11    -0.446447343344E+03    0.66166E-04   -0.10651E-03 39992   0.531E-01    0.960E-02
DAV:  12    -0.446447334894E+03    0.84500E-05   -0.94526E-04 39208   0.217E-01    0.833E-02
DAV:  13    -0.446447261535E+03    0.73359E-04   -0.77463E-05 28648   0.152E-01    0.504E-02
DAV:  14    -0.446447234937E+03    0.26597E-04   -0.84936E-05 30176   0.838E-02    0.291E-02
DAV:  15    -0.446447248896E+03   -0.13959E-04   -0.14189E-05 16312   0.823E-02    0.294E-02
DAV:  16    -0.446447211421E+03    0.37475E-04   -0.12002E-05 15864   0.718E-02    0.136E-02
DAV:  17    -0.446447196825E+03    0.14596E-04   -0.10395E-05 15416   0.581E-02    0.854E-03
DAV:  18    -0.446447198576E+03   -0.17519E-05   -0.50335E-06 14128   0.485E-02
   1 F= -.44644720E+03 E0= -.44644169E+03  d E =-.110238E-01
```

This is critic2's table, with the atoms in order of atomic number. Volumes are in bohr³, each of 0.14818 Å³. The last column has the valence electrons in each basin, and the columns cp, ncp and mult, which label the sites, aren't used. Nor are Pop and Lap, the sums of the whole density and its Laplacian, which the cusps spoil.

```
* Integrated atomic properties
# Integrable properties 1 to 4
# Id   cp   ncp   Name  Z   mult     Volume            Pop             Lap          electrons
  1    1    1      O    8   --   9.81024950E+01  9.47595313E+00 -2.08155940E-02  7.34386836E+00
  2    2    2      O    8   --   9.78879724E+01  9.40098743E+00  9.57615985E-03  7.37037077E+00
  3    3    3      O    8   --   8.85674373E+01  9.37028927E+00 -1.82482143E-01  7.25527771E+00
  4    4    4      O    8   --   9.98530003E+01  9.42059309E+00  1.17195247E-01  7.38587007E+00
  5    5    5      O    8   --   9.81598933E+01  9.48107926E+00  2.40334934E-02  7.34416388E+00
  6    6    6      O    8   --   9.78996555E+01  9.39230942E+00 -1.26843749E-04  7.36974567E+00
  7    7    7      O    8   --   8.88129067E+01  9.31336309E+00 -8.47293037E-02  7.24037985E+00
  8    8    8      O    8   --   1.00087401E+02  9.43332493E+00  1.43378506E-01  7.38516007E+00
  9    9    9      Na   11  --   5.31763576E+01  1.02798292E+01  9.04004469E-03  6.14441342E+00
  10   10   10     Na   11  --   5.96741350E+01  1.02796101E+01 -1.14679481E-01  6.18091798E+00
  11   11   11     Na   11  --   5.31409711E+01  1.02712022E+01  1.74741244E-03  6.14444332E+00
  12   12   12     Na   11  --   6.00028152E+01  1.04972733E+01  2.85770102E-02  6.18000806E+00
  13   13   13     Ag   47  --   1.22133288E+02  5.78739487E+01  9.91392770E-01  1.88917213E+01
  14   14   14     Ag   47  --   1.25272279E+02  4.54989491E+01 -1.13187267E+00  1.89450808E+01
  15   15   15     Ag   47  --   1.29641908E+02  4.56176041E+01 -6.98593371E-01  1.89653374E+01
  16   16   16     Ag   47  --   1.33145867E+02  4.58015825E+01  2.54389537E-01  1.87658703E+01
  17   17   17     In   49  --   7.96290478E+01  4.58833562E+01 -2.08797462E-02  1.11441950E+01
  18   18   18     In   49  --   7.86826706E+01  4.58457963E+01  1.12623058E-02  1.11109135E+01
  19   19   19     In   49  --   7.96544588E+01  4.59850205E+01 -7.94792561E-02  1.11445117E+01
  20   20   20     In   49  --   7.84921654E+01  4.58899927E+01  8.02943194E-03  1.11112332E+01
  21   21   21     Hg   80  --   1.55329220E+02  8.47904879E+01  9.47734198E-01  2.00977777E+01
  22   22   22     Hg   80  --   1.92218739E+02  8.12255824E+01 -1.07693085E-01  2.03286009E+01
  23   23   23     Hg   80  --   1.56287723E+02  7.75649274E+01 -1.50296314E-01  1.98423057E+01
  24   24   24     Hg   80  --   1.91317830E+02  7.79738273E+01  4.52916930E-02  2.03078327E+01
------------------------------------------------------------------------------------------------
  Sum                            2.51717024E+03  8.16566890E+02 -2.37680708E-11  2.83999999E+02
```

critic2 took 5.2 s, reading the grids included, with 16 threads (Intel(R) Xeon(R) Processor).

The basins hold 284.000 of the cell's 284 valence electrons, and fill 373.01 of its 373.01 Å³. An atom's charge is the valence count that the calculation gives it, less the electrons N in its basin. Its radius is that of a sphere of the basin's volume.

| Site | Atoms | Fractional position | Valence | N | Charge (e) | Volume (Å³) | Radius (Å) |
| --- | --- | --- | --- | --- | --- | --- | --- |
| Na1 | 1 | 0.870 0.032 0.992 | 7 | 6.144 | +0.856 | 7.88 | 1.23 |
| Na2 | 1 | 0.367 0.196 0.731 | 7 | 6.181 | +0.819 | 8.84 | 1.28 |
| Na3 | 1 | 0.370 0.532 0.992 | 7 | 6.144 | +0.856 | 7.87 | 1.23 |
| Na4 | 1 | 0.868 0.698 0.731 | 7 | 6.180 | +0.820 | 8.89 | 1.29 |
| In1 | 1 | 0.369 0.864 0.860 | 13 | 11.144 | +1.856 | 11.80 | 1.41 |
| In2 | 1 | 0.871 0.699 0.121 | 13 | 11.111 | +1.889 | 11.66 | 1.41 |
| In3 | 1 | 0.869 0.364 0.860 | 13 | 11.145 | +1.855 | 11.80 | 1.41 |
| In4 | 1 | 0.371 0.198 0.121 | 13 | 11.111 | +1.889 | 11.63 | 1.41 |
| Ag1 | 1 | 0.870 0.728 0.384 | 19 | 18.892 | +0.108 | 18.10 | 1.63 |
| Ag2 | 1 | 0.370 0.163 0.385 | 19 | 18.945 | +0.055 | 18.56 | 1.64 |
| Ag3 | 1 | 0.871 0.034 0.493 | 19 | 18.965 | +0.035 | 19.21 | 1.66 |
| Ag4 | 1 | 0.870 0.039 0.279 | 19 | 18.766 | +0.234 | 19.73 | 1.68 |
| Hg1 | 1 | 0.370 0.518 0.486 | 20 | 20.098 | -0.098 | 23.02 | 1.76 |
| Hg2 | 1 | 0.369 0.863 0.607 | 20 | 20.329 | -0.329 | 28.48 | 1.89 |
| Hg3 | 1 | 0.370 0.514 0.284 | 20 | 19.842 | +0.158 | 23.16 | 1.77 |
| Hg4 | 1 | 0.868 0.362 0.610 | 20 | 20.308 | -0.308 | 28.35 | 1.89 |
| O1 | 1 | 0.869 0.698 0.914 | 6 | 7.344 | -1.344 | 14.54 | 1.51 |
| O2 | 1 | 0.371 0.865 0.062 | 6 | 7.370 | -1.370 | 14.51 | 1.51 |
| O3 | 1 | 0.871 0.032 0.172 | 6 | 7.255 | -1.255 | 13.12 | 1.46 |
| O4 | 1 | 0.869 0.030 0.801 | 6 | 7.386 | -1.386 | 14.80 | 1.52 |
| O5 | 1 | 0.369 0.198 0.914 | 6 | 7.344 | -1.344 | 14.55 | 1.51 |
| O6 | 1 | 0.871 0.365 0.062 | 6 | 7.370 | -1.370 | 14.51 | 1.51 |
| O7 | 1 | 0.371 0.532 0.173 | 6 | 7.240 | -1.240 | 13.16 | 1.46 |
| O8 | 1 | 0.369 0.531 0.801 | 6 | 7.385 | -1.385 | 14.83 | 1.52 |

For an error bar the charges were found again in r²SCAN with lighter settings: 500 eV, a 7×4×1 mesh, a grid of 48×80×288 points and no rVV10.

```
* Integrated atomic properties
# Integrable properties 1 to 4
# Id   cp   ncp   Name  Z   mult     Volume            Pop             Lap          electrons
  1    1    1      O    8   --   9.79111463E+01  9.35117562E+00 -1.66131503E-01  7.34353185E+00
  2    2    2      O    8   --   9.76923921E+01  9.44363326E+00  9.42523555E-02  7.37057740E+00
  3    3    3      O    8   --   8.83260519E+01  9.21873815E+00 -7.39690624E-01  7.25683913E+00
  4    4    4      O    8   --   9.95080891E+01  9.33465885E+00 -8.38380454E-02  7.38425971E+00
  5    5    5      O    8   --   9.79702222E+01  9.35552831E+00 -2.13573113E-01  7.34384933E+00
  6    6    6      O    8   --   9.76979838E+01  9.42849960E+00  1.24814516E-01  7.36962020E+00
  7    7    7      O    8   --   8.85275726E+01  9.21606614E+00 -1.91142317E+00  7.23980268E+00
  8    8    8      O    8   --   9.97135584E+01  9.32980280E+00 -2.38840504E-01  7.38348663E+00
  9    9    9      Na   11  --   5.30766798E+01  1.00613713E+01  1.83365906E-02  6.14314893E+00
  10   10   10     Na   11  --   5.94761139E+01  9.99826565E+00 -1.01649196E-01  6.17818995E+00
  11   11   11     Na   11  --   5.30400115E+01  1.00645133E+01 -4.62018672E-02  6.14318453E+00
  12   12   12     Na   11  --   5.98699231E+01  1.00616355E+01  6.01788506E-03  6.17740224E+00
  13   13   13     Ag   47  --   1.22084010E+02  4.51200245E+01  2.28330833E-01  1.88928654E+01
  14   14   14     Ag   47  --   1.25203209E+02  5.38881112E+01 -1.36369945E-01  1.89445099E+01
  15   15   15     Ag   47  --   1.29393598E+02  4.64647911E+01 -6.06998897E-02  1.89540028E+01
  16   16   16     Ag   47  --   1.33238297E+02  4.61726547E+01  7.92279128E-01  1.87693235E+01
  17   17   17     In   49  --   8.01232281E+01  4.53954879E+01 -3.70245101E-02  1.11454363E+01
  18   18   18     In   49  --   7.91513704E+01  4.89891369E+01  8.32202137E-03  1.11118968E+01
  19   19   19     In   49  --   8.01461016E+01  4.53522199E+01 -7.25685559E-02  1.11456599E+01
  20   20   20     In   49  --   7.89478067E+01  4.72706348E+01  3.74252458E-01  1.11123499E+01
  21   21   21     Hg   80  --   1.55475016E+02  7.69201112E+01 -1.29341813E+00  2.01021826E+01
  22   22   22     Hg   80  --   1.92303268E+02  7.89707825E+01 -4.13164113E-02  2.03269939E+01
  23   23   23     Hg   80  --   1.56349257E+02  8.88147174E+01  2.92657941E+00  1.98383837E+01
  24   24   24     Hg   80  --   1.91945330E+02  7.69034046E+01  5.69560273E-01  2.03225053E+01
------------------------------------------------------------------------------------------------
  Sum                            2.51717024E+03  8.15125965E+02 -5.04618569E-12  2.84000003E+02
```

critic2 took 5.6 s, reading the grids included, with 16 threads (AMD EPYC).

The error bar is the size of the change in each element's mean. It covers the settings, but neither the functional nor the choice of how to divide space.

| Element | First run (e) | Lighter settings (e) | ± |
| --- | --- | --- | --- |
| Na | +0.838 | +0.840 | 0.002 |
| In | +1.872 | +1.871 | 0.001 |
| Ag | +0.108 | +0.110 | 0.002 |
| Hg | -0.144 | -0.148 | 0.003 |
| O | -1.337 | -1.336 | 0.000 |

Hirshfeld's rule divides space otherwise. It shares the density at each point among the atoms in proportion to their free, neutral densities, and usually gives smaller charges. Here it was applied to the smooth valence density of the first run.

```
* Integrated atomic properties
# Integrable properties 1 to 4
# Id   cp   ncp   Name  Z   mult     Volume            Pop             Lap          electrons
  1    1    1      O    8   --   5.67762798E+01  8.49614049E+00 -2.46210443E+00  6.35712012E+00
  2    2    2      O    8   --   5.70424949E+01  8.43041825E+00 -2.40815296E+00  6.39432722E+00
  3    3    3      O    8   --   5.49584705E+01  8.48791314E+00 -2.23064730E+00  6.36426917E+00
  4    4    4      O    8   --   5.75636982E+01  8.43782343E+00 -2.41164501E+00  6.39765419E+00
  5    5    5      O    8   --   5.67923059E+01  8.50117732E+00 -2.46282901E+00  6.35734244E+00
  6    6    6      O    8   --   5.70520442E+01  8.42215841E+00 -2.40723910E+00  6.39411681E+00
  7    7    7      O    8   --   5.53696314E+01  8.44082156E+00 -2.25095467E+00  6.35909205E+00
  8    8    8      O    8   --   5.76693898E+01  8.45080384E+00 -2.41373156E+00  6.39719326E+00
  9    9    9      Na   11  --   8.86724478E+01  1.09178245E+01  1.64036751E+00  6.77267131E+00
  10   10   10     Na   11  --   1.06373109E+02  1.09527023E+01  1.42978334E+00  6.84686378E+00
  11   11   11     Na   11  --   8.86569112E+01  1.09095488E+01  1.64137466E+00  6.77305665E+00
  12   12   12     Na   11  --   1.07074373E+02  1.11712775E+01  1.42850035E+00  6.84696457E+00
  13   13   13     Ag   47  --   1.26733793E+02  5.79733572E+01  1.04672587E-01  1.89892938E+01
  14   14   14     Ag   47  --   1.27909965E+02  4.55645033E+01  9.65968437E-02  1.90095579E+01
  15   15   15     Ag   47  --   1.32309555E+02  4.56852031E+01  1.09968145E-01  1.90310405E+01
  16   16   16     Ag   47  --   1.38854180E+02  4.59447070E+01  3.33875463E-01  1.89076231E+01
  17   17   17     In   49  --   1.27312105E+02  4.72068815E+01  3.25074101E+00  1.24896529E+01
  18   18   18     In   49  --   1.30609078E+02  4.72401124E+01  3.51657640E+00  1.25246237E+01
  19   19   19     In   49  --   1.27328494E+02  4.73082728E+01  3.24996234E+00  1.24896758E+01
  20   20   20     In   49  --   1.29744983E+02  4.72844970E+01  3.51464142E+00  1.25253089E+01
  21   21   21     Hg   80  --   1.50036999E+02  8.46664842E+01 -1.80481622E-01  1.99760533E+01
  22   22   22     Hg   80  --   1.63740188E+02  8.08824519E+01 -5.91801215E-01  1.99880935E+01
  23   23   23     Hg   80  --   1.54616988E+02  7.75470663E+01  9.79966741E-02  1.98272725E+01
  24   24   24     Hg   80  --   1.63972753E+02  7.76447434E+01 -5.95469867E-01  1.99811320E+01
------------------------------------------------------------------------------------------------
  Sum                            2.51717024E+03  8.16566890E+02 -1.76748360E-09  2.83999999E+02
```

critic2 took 19.7 s, reading the grids included, with 16 threads (Intel(R) Xeon(R) Processor).

| Element | Valence | Mean N | Hirshfeld charge (e) | Bader charge (e) |
| --- | --- | --- | --- | --- |
| Na | 7 | 6.810 | +0.190 | +0.838 |
| In | 13 | 12.507 | +0.493 | +1.872 |
| Ag | 19 | 18.984 | +0.016 | +0.108 |
| Hg | 20 | 19.943 | +0.057 | -0.144 |
| O | 6 | 6.378 | -0.378 | -1.337 |

The nominal charges are oxidation states that were assumed with the composition, and not calculated, so they need not be this structure's. Against them the mean Bader charges are Na +0.84 for +1 (84%), In +1.87 for +1 (187%), Ag +0.11 for +1 (11%), Hg -0.14 for +1 (the opposite sign) and O -1.34 for -2 (67%).

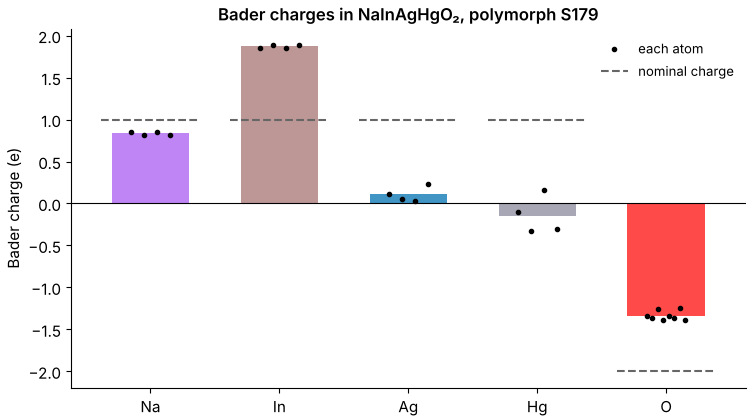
The Bader charge of each atom (dots) and each element's mean (bars), with the assumed nominal charges (dashed).

Neighbours are pairs with no third atom in the sphere that they span, and within 1.2 times either atom's nearest distance, with each distance scaled by the two covalent radii. A contact with under a fifth of the density of the densest one between the same elements is left out, as is one whose line dips twice. Along each pair's straight line the density of all electrons was interpolated, and its least value found. That lies close to the bond critical point of an unbent bond. It is low where closed shells touch, and higher where electrons are shared. Its place divides the distance into two radii.

| Pair | Distance (Å) | In the cell | Least density (e/Å³) | First radius (Å) | Second radius (Å) |
| --- | --- | --- | --- | --- | --- |
| In2–O3 | 2.145 | 1 | 0.550 | 1.09 | 1.05 |
| In4–O3 | 2.147 | 2 | 0.548 | 1.09 | 1.05 |
| In2–O7 | 2.151 | 2 | 0.542 | 1.10 | 1.05 |
| In4–O7 | 2.151 | 1 | 0.541 | 1.10 | 1.05 |
| In1–O1 | 2.176 | 1 | 0.517 | 1.11 | 1.07 |
| In1–O5 | 2.176 | 1 | 0.517 | 1.11 | 1.07 |
| In3–O1 | 2.176 | 1 | 0.517 | 1.11 | 1.07 |
| In1–O1 | 2.177 | 1 | 0.517 | 1.11 | 1.07 |
| In3–O5 | 2.177 | 2 | 0.516 | 1.11 | 1.07 |
| In2–O6 | 2.222 | 1 | 0.468 | 1.13 | 1.09 |
| In4–O2 | 2.223 | 1 | 0.468 | 1.13 | 1.09 |
| In1–O8 | 2.224 | 1 | 0.465 | 1.13 | 1.09 |
| In2–O2 | 2.224 | 2 | 0.466 | 1.13 | 1.09 |
| In3–O4 | 2.224 | 1 | 0.466 | 1.13 | 1.09 |
| In4–O6 | 2.224 | 2 | 0.466 | 1.13 | 1.09 |
| In1–O4 | 2.225 | 1 | 0.465 | 1.13 | 1.09 |
| In1–O4 | 2.226 | 1 | 0.464 | 1.14 | 1.09 |
| In3–O8 | 2.226 | 2 | 0.464 | 1.14 | 1.09 |
| Ag4–O3 | 2.199 | 1 | 0.468 | 1.14 | 1.06 |
| Hg3–O7 | 2.312 | 1 | 0.429 | 1.23 | 1.09 |
| Ag1–Ag4 | 2.784 | 1 | 0.255 | 1.39 | 1.39 |
| Ag2–Ag4 | 2.817 | 2 | 0.241 | 1.41 | 1.41 |
| Ag1–Ag3 | 2.838 | 1 | 0.230 | 1.42 | 1.42 |
| Ag2–Ag3 | 2.850 | 1 | 0.224 | 1.43 | 1.43 |
| Ag2–Ag3 | 2.851 | 1 | 0.224 | 1.43 | 1.43 |
| Ag1–Ag2 | 2.916 | 2 | 0.203 | 1.46 | 1.46 |
| Ag1–Ag1 | 3.228 | 1 | 0.121 | 1.61 | 1.61 |
| Ag2–Ag2 | 3.228 | 1 | 0.130 | 1.61 | 1.61 |
| Ag3–Ag3 | 3.228 | 1 | 0.123 | 1.61 | 1.61 |
| Ag4–Ag4 | 3.228 | 1 | 0.116 | 1.61 | 1.61 |
| Ag2–Hg3 | 2.864 | 1 | 0.249 | 1.37 | 1.49 |
| Ag1–Hg3 | 2.872 | 1 | 0.243 | 1.38 | 1.49 |
| Ag1–Hg3 | 2.873 | 1 | 0.243 | 1.38 | 1.49 |
| Ag2–Hg1 | 2.881 | 1 | 0.238 | 1.38 | 1.50 |
| Ag1–Hg1 | 2.911 | 1 | 0.226 | 1.40 | 1.51 |
| Ag1–Hg1 | 2.913 | 1 | 0.226 | 1.40 | 1.51 |
| Ag3–Hg2 | 2.998 | 1 | 0.192 | 1.47 | 1.53 |
| Ag3–Hg2 | 3.004 | 1 | 0.190 | 1.47 | 1.53 |
| Ag3–Hg4 | 3.028 | 1 | 0.181 | 1.48 | 1.54 |
| Ag4–Hg3 | 3.107 | 2 | 0.160 | 1.52 | 1.58 |
| Ag3–Hg1 | 3.152 | 1 | 0.154 | 1.51 | 1.64 |
| Ag3–Hg1 | 3.153 | 1 | 0.154 | 1.51 | 1.64 |
| Ag3–Hg1 | 3.306 | 1 | 0.122 | 1.59 | 1.72 |
| Ag3–Hg1 | 3.307 | 1 | 0.122 | 1.59 | 1.72 |
| Ag4–Hg3 | 3.350 | 1 | 0.109 | 1.64 | 1.71 |
| Ag4–Hg3 | 3.351 | 1 | 0.109 | 1.64 | 1.71 |
| Hg1–Hg4 | 3.145 | 1 | 0.171 | 1.57 | 1.57 |
| Hg1–Hg2 | 3.147 | 1 | 0.170 | 1.57 | 1.57 |
| Hg1–Hg4 | 3.152 | 1 | 0.169 | 1.58 | 1.58 |
| Hg2–Hg4 | 3.219 | 1 | 0.153 | 1.61 | 1.61 |
| Hg2–Hg4 | 3.223 | 1 | 0.152 | 1.61 | 1.61 |
| Hg1–Hg1 | 3.228 | 1 | 0.150 | 1.61 | 1.61 |
| Hg2–Hg2 | 3.228 | 1 | 0.152 | 1.61 | 1.61 |
| Hg3–Hg3 | 3.228 | 1 | 0.147 | 1.61 | 1.61 |
| Hg4–Hg4 | 3.228 | 1 | 0.150 | 1.61 | 1.61 |
| Hg2–Hg4 | 3.231 | 1 | 0.150 | 1.62 | 1.62 |
| Hg2–Hg4 | 3.234 | 1 | 0.149 | 1.62 | 1.62 |
| Na3–O2 | 2.352 | 1 | 0.141 | 1.06 | 1.29 |
| Na2–O4 | 2.354 | 1 | 0.141 | 1.06 | 1.29 |
| Na3–O6 | 2.355 | 1 | 0.140 | 1.06 | 1.30 |
| Na1–O6 | 2.356 | 1 | 0.139 | 1.06 | 1.30 |
| Na1–O2 | 2.356 | 1 | 0.139 | 1.06 | 1.30 |
| Na1–O2 | 2.357 | 1 | 0.139 | 1.06 | 1.30 |
| Na2–O4 | 2.357 | 1 | 0.140 | 1.06 | 1.30 |
| Na3–O6 | 2.357 | 1 | 0.139 | 1.06 | 1.30 |
| Na2–O8 | 2.359 | 1 | 0.139 | 1.06 | 1.30 |
| Na4–O4 | 2.359 | 1 | 0.139 | 1.06 | 1.30 |
| Na4–O8 | 2.362 | 1 | 0.138 | 1.06 | 1.30 |
| Na4–O8 | 2.365 | 1 | 0.137 | 1.06 | 1.30 |
| Na1–O5 | 2.468 | 1 | 0.104 | 1.11 | 1.36 |
| Na3–O1 | 2.468 | 1 | 0.104 | 1.11 | 1.36 |
| Na1–O1 | 2.471 | 1 | 0.104 | 1.11 | 1.36 |
| Na3–O1 | 2.471 | 1 | 0.104 | 1.11 | 1.36 |
| Na3–O5 | 2.471 | 1 | 0.104 | 1.11 | 1.36 |
| Na1–O5 | 2.472 | 1 | 0.104 | 1.11 | 1.36 |
| Na4–Hg4 | 3.119 | 1 | 0.070 | 1.22 | 1.90 |
| Na2–Hg4 | 3.120 | 1 | 0.071 | 1.19 | 1.93 |
| Na2–Hg4 | 3.125 | 1 | 0.070 | 1.19 | 1.94 |
| Na4–Hg2 | 3.166 | 1 | 0.067 | 1.20 | 1.96 |
| Na4–Hg2 | 3.172 | 1 | 0.066 | 1.21 | 1.97 |
| Na2–Hg2 | 3.175 | 1 | 0.066 | 1.21 | 1.97 |
| Na2–Na4 | 3.217 | 1 | 0.035 | 1.61 | 1.61 |
| Na2–Na4 | 3.218 | 1 | 0.035 | 1.61 | 1.61 |
| Na1–Na3 | 3.226 | 4 | 0.035 | 1.61 | 1.61 |
| Na1–Na1 | 3.228 | 1 | 0.035 | 1.61 | 1.61 |
| Na2–Na2 | 3.228 | 1 | 0.036 | 1.61 | 1.61 |
| Na3–Na3 | 3.228 | 1 | 0.035 | 1.61 | 1.61 |
| Na4–Na4 | 3.228 | 1 | 0.035 | 1.61 | 1.61 |
| Na2–Na4 | 3.234 | 1 | 0.035 | 1.62 | 1.62 |
| Na2–Na4 | 3.235 | 1 | 0.035 | 1.62 | 1.62 |

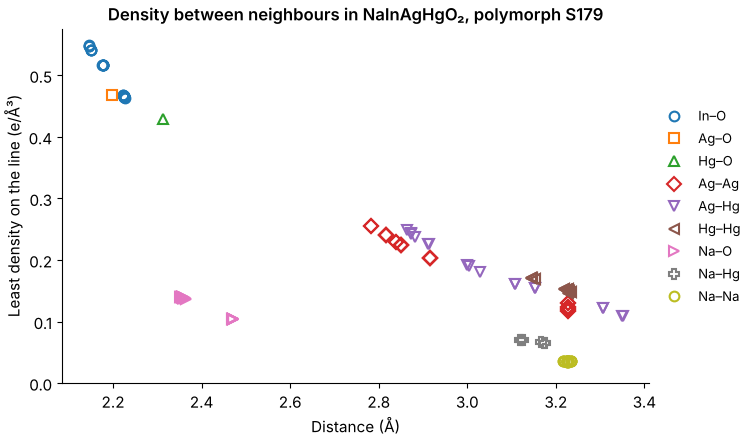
The least electron density on the straight line between each pair of neighbours, against their distance.

This is the density in e/Å³ along the densest contact of each pair of elements, against the share of the way from the first atom to the second.

| Share | In–O, 2.14 Å | Ag–O, 2.20 Å | Hg–O, 2.31 Å | Ag–Ag, 2.78 Å | Ag–Hg, 2.86 Å | Hg–Hg, 3.14 Å | Na–O, 2.35 Å | Na–Hg, 3.12 Å | Na–Na, 3.23 Å |
| --- | --- | --- | --- | --- | --- | --- | --- | --- | --- |
| 0.15 | 28 | 23.5 | 42.1 | 15.8 | 15.2 | 15.4 | 10.9 | 4.53 | 3.98 |
| 0.20 | 18.2 | 14.8 | 16.6 | 8.15 | 7.46 | 6.1 | 4.42 | 1.33 | 1.12 |
| 0.25 | 9.86 | 8.57 | 8.4 | 3.46 | 3.06 | 2.37 | 1.75 | 0.41 | 0.332 |
| 0.30 | 4.68 | 4.3 | 4.11 | 1.49 | 1.29 | 1.02 | 0.708 | 0.149 | 0.115 |
| 0.35 | 2.21 | 2.1 | 2.02 | 0.714 | 0.614 | 0.501 | 0.313 | 0.0791 | 0.0547 |
| 0.40 | 1.13 | 1.08 | 1.06 | 0.405 | 0.352 | 0.287 | 0.172 | 0.0717 | 0.0397 |
| 0.45 | 0.69 | 0.638 | 0.63 | 0.286 | 0.262 | 0.198 | 0.141 | 0.0887 | 0.0363 |
| 0.50 | 0.555 | 0.481 | 0.456 | 0.255 | 0.254 | 0.171 | 0.17 | 0.125 | 0.0357 |
| 0.55 | 0.586 | 0.489 | 0.436 | 0.288 | 0.311 | 0.194 | 0.252 | 0.189 | 0.0363 |
| 0.60 | 0.751 | 0.628 | 0.535 | 0.41 | 0.461 | 0.28 | 0.4 | 0.305 | 0.0398 |
| 0.65 | 1.09 | 0.931 | 0.781 | 0.722 | 0.803 | 0.493 | 0.665 | 0.544 | 0.0547 |
| 0.70 | 1.68 | 1.49 | 1.26 | 1.5 | 1.6 | 1.01 | 1.15 | 1.08 | 0.115 |
| 0.75 | 2.64 | 2.41 | 2.11 | 3.48 | 3.6 | 2.37 | 1.99 | 2.47 | 0.332 |
| 0.80 | 4.11 | 3.88 | 3.51 | 8.18 | 8.56 | 6.11 | 3.39 | 6.27 | 1.12 |
| 0.85 | 6.04 | 5.86 | 5.51 | 15.8 | 20.1 | 15.5 | 5.42 | 15.8 | 3.98 |

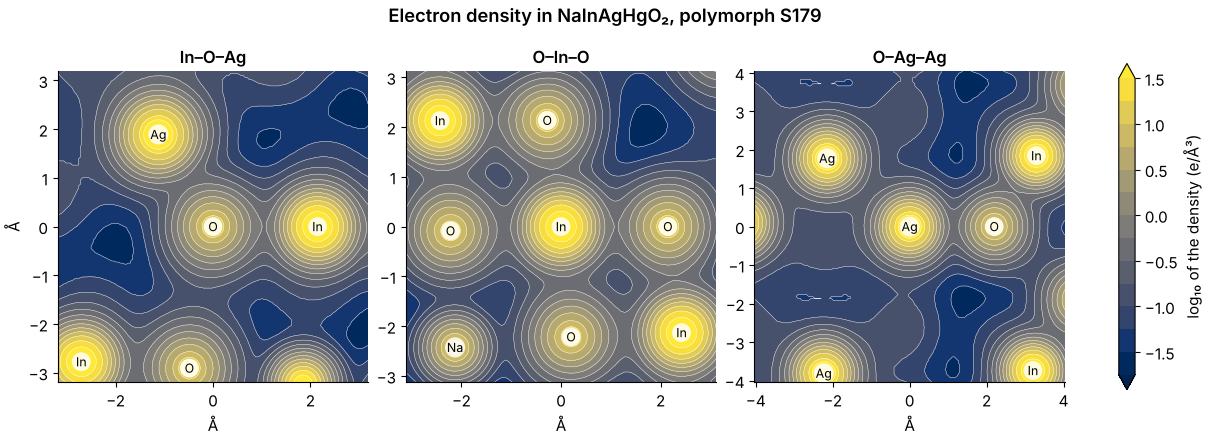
The density of all electrons in planes through In–O–Ag, O–In–O and O–Ag–Ag, with contours a quarter of a decade apart. Atoms within 0.35 Å of a plane are labelled.

The electron localisation function, ELF, is near 1 where electrons pair, 0.5 in a uniform gas, and near 0 between closed shells. It was found from the smooth valence orbitals on a grid of 20×36×126 points, so it is only qualitative near a nucleus, and means nothing inside the cores. These are its values along the same lines.

| Share | In–O | Ag–O | Hg–O | Ag–Ag | Ag–Hg | Hg–Hg | Na–O | Na–Hg | Na–Na |
| --- | --- | --- | --- | --- | --- | --- | --- | --- | --- |
| 0.25 | 0.06 | 0.62 | 0.60 | 0.55 | 0.54 | 0.48 | 0.33 | 0.25 | 0.23 |
| 0.30 | 0.14 | 0.56 | 0.54 | 0.41 | 0.39 | 0.38 | 0.28 | 0.06 | 0.04 |
| 0.35 | 0.20 | 0.43 | 0.43 | 0.28 | 0.25 | 0.31 | 0.12 | 0.02 | 0.01 |
| 0.40 | 0.20 | 0.27 | 0.31 | 0.20 | 0.17 | 0.25 | 0.03 | 0.06 | 0.02 |
| 0.45 | 0.16 | 0.14 | 0.19 | 0.17 | 0.15 | 0.19 | 0.03 | 0.21 | 0.03 |
| 0.50 | 0.17 | 0.10 | 0.13 | 0.16 | 0.19 | 0.15 | 0.14 | 0.37 | 0.04 |
| 0.55 | 0.31 | 0.21 | 0.18 | 0.18 | 0.26 | 0.17 | 0.44 | 0.40 | 0.03 |
| 0.60 | 0.56 | 0.47 | 0.40 | 0.21 | 0.31 | 0.23 | 0.67 | 0.38 | 0.02 |
| 0.65 | 0.77 | 0.71 | 0.65 | 0.28 | 0.36 | 0.30 | 0.78 | 0.37 | 0.01 |
| 0.70 | 0.84 | 0.84 | 0.81 | 0.41 | 0.43 | 0.38 | 0.83 | 0.41 | 0.05 |
| 0.75 | 0.84 | 0.85 | 0.85 | 0.55 | 0.51 | 0.48 | 0.84 | 0.48 | 0.22 |

| Pair | Mean ELF where the density is least |
| --- | --- |
| In–O | 0.17 |
| Ag–O | 0.12 |
| Hg–O | 0.14 |
| Ag–Ag | 0.15 |
| Ag–Hg | 0.14 |
| Hg–Hg | 0.14 |
| Na–O | 0.03 |
| Na–Hg | 0.03 |
| Na–Na | 0.03 |

Its maxima above 0.6 that lie over 0.45 Å from every nucleus mark bonding pairs, lone pairs, or the closed outer shell of an anion or a cation. One this close to a heavy atom can lie inside its core. In a void with almost no density the function is unreliable. Those over 0.5 Å beyond the nearest atom's covalent radius aren't listed. This is the highest beside each site.

| Nearest site | ELF | Fractional position | Distance (Å) | Next nearest | Its distance (Å) |
| --- | --- | --- | --- | --- | --- |
| O1 | 0.87 | 0.850 0.694 0.944 | 0.63 | Na3 | 2.05 |
| O5 | 0.87 | 0.350 0.194 0.944 | 0.63 | Na1 | 2.05 |
| O6 | 0.86 | 0.850 0.361 0.032 | 0.63 | Na3 | 1.99 |
| O2 | 0.86 | 0.350 0.861 0.032 | 0.63 | Na1 | 1.99 |
| O8 | 0.86 | 0.350 0.528 0.770 | 0.64 | Na4 | 2.00 |
| O4 | 0.86 | 0.850 0.028 0.770 | 0.64 | Na2 | 1.99 |
| O7 | 0.85 | 0.200 0.583 0.175 | 0.62 | In2 | 1.67 |
| O3 | 0.84 | 0.850 0.000 0.198 | 0.57 | Ag4 | 1.68 |
| Ag4 | 0.63 | 0.850 0.972 0.262 | 0.51 | O3 | 1.88 |
| Ag3 | 0.62 | 0.000 0.083 0.500 | 0.52 | Ag2 | 2.70 |
| Ag2 | 0.62 | 0.350 0.222 0.405 | 0.53 | Hg1 | 2.36 |
| Ag1 | 0.62 | 0.900 0.639 0.381 | 0.51 | Hg3 | 2.60 |
| Hg3 | 0.61 | 0.350 0.528 0.262 | 0.48 | O7 | 1.85 |

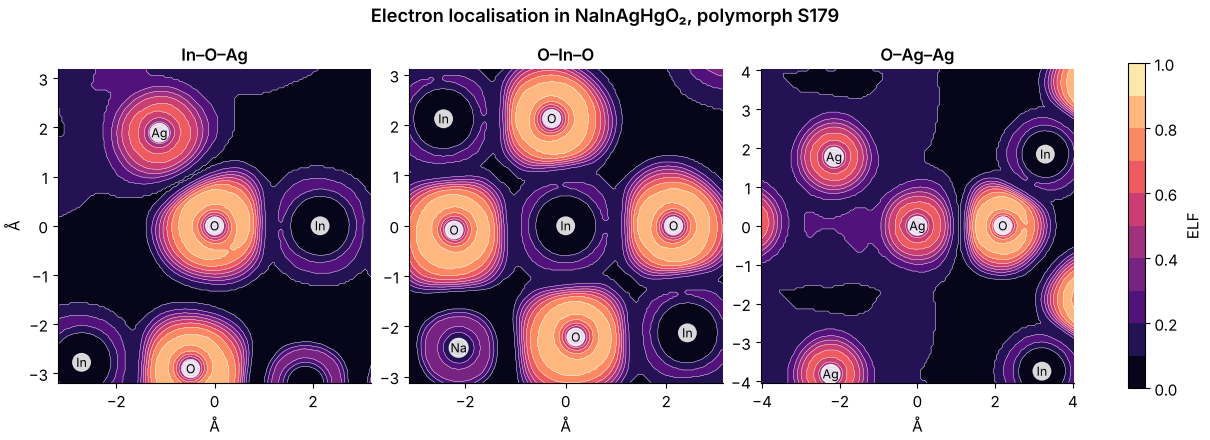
The electron localisation function of the valence electrons in planes through In–O–Ag, O–In–O and O–Ag–Ag. Atoms within 0.35 Å of a plane are labelled, and values inside their cores mean nothing. Any specks or ragged edges where the density is low are numerical noise.

VASP averages an electron's electrostatic energy in the smooth density over a small sphere round each nucleus. Between atoms of one element, a lower energy tends to bind the core electrons more tightly. It isn't a core level, which also feels exchange and correlation, and the true shape of the atom's own shells inside its sphere. So calculated core levels can split by more or less. These are VASP's values in eV, with the atoms in order of atomic number.

```
 average (electrostatic) potential at core
       1-119.0546       2-118.0194       3-118.3526       4-119.1309       5-119.0520
       6-118.0236       7-118.4057       8-119.1270       9 -47.8493      10 -49.0222
      11 -47.8391      12 -49.0298      13 -94.3249      14 -94.2307      15 -94.2410
      16 -93.8023      17 -78.7021      18 -77.6071      19 -78.7026      20 -77.5964
      21 -95.6389      22 -95.6427      23 -95.3991      24 -95.6527
```

| Site | Energy at the core (eV) | Below the element's mean (eV) | Madelung potential of the Bader charges (V) | Of the nominal charges (V) |
| --- | --- | --- | --- | --- |
| Na1 | -47.849 | -0.59 | -9.93 | -115.08 |
| Na2 | -49.022 | +0.59 | -3.84 | -6.03 |
| Na3 | -47.839 | -0.60 | -9.95 | -115.11 |
| Na4 | -49.030 | +0.59 | -3.84 | -5.67 |
| In1 | -78.702 | +0.55 | -16.13 | -91.94 |
| In2 | -77.607 | -0.54 | -21.87 | -94.65 |
| In3 | -78.703 | +0.55 | -16.12 | -91.90 |
| In4 | -77.596 | -0.56 | -21.85 | -94.63 |
| Ag1 | -94.325 | +0.18 | -1.73 | +81.74 |
| Ag2 | -94.231 | +0.08 | -1.25 | +82.50 |
| Ag3 | -94.241 | +0.09 | -2.39 | +101.07 |
| Ag4 | -93.802 | -0.35 | -5.24 | +18.51 |
| Hg1 | -95.639 | +0.06 | -1.44 | +100.68 |
| Hg2 | -95.643 | +0.06 | +2.15 | +73.76 |
| Hg3 | -95.399 | -0.18 | -4.43 | +22.64 |
| Hg4 | -95.653 | +0.07 | +2.11 | +72.25 |
| O1 | -119.055 | +0.41 | +17.35 | -75.34 |
| O2 | -118.019 | -0.63 | +14.43 | -77.74 |
| O3 | -118.353 | -0.29 | +11.05 | -33.18 |
| O4 | -119.131 | +0.49 | +19.95 | -26.06 |
| O5 | -119.052 | +0.41 | +17.35 | -75.33 |
| O6 | -118.024 | -0.62 | +14.42 | -77.72 |
| O7 | -118.406 | -0.24 | +10.74 | -33.26 |
| O8 | -119.127 | +0.48 | +19.92 | -26.00 |

The Madelung potentials are Ewald sums over point charges at the other nuclei. A higher one binds electrons more tightly, but it leaves out the atom's own charge and the shapes of its neighbours, so it need not follow small shifts. Their energy, E = ½ Σ qV, is -7.04 eV per atom with the Bader charges and 16.40 with the nominal ones.

## Thermal expansion and heat capacity of polymorph S179

The phonons here are calculated in the learned interatomic potential that was used for the structure search.

A harmonic crystal doesn't expand. A real one does because its frequencies change with strain, so that straining it can lower the phonons' free energy at the cost of some elastic energy. Two routes are taken. The first expands to first order about the static structure, which gives every direction. The second finds the least of the free energy over several volumes, which also gives the bulk modulus against temperature, but it keeps the static shape of the cell at each volume. Neither includes the change of frequency that the phonons' own amplitudes bring.

### Polymorph S179

The structure (Pm, 24 atoms) was taken from DFT and relaxed again in the learned potential, since phonons need a structure at rest in the forces that are used. Its volume went from 15.542 to 15.354 Å³ per atom, a change of −1.2%, and the furthest that an atom moved within the cell was 0.052 Å. The conventional cell is then a = 5.548, b = 3.202 and c = 20.742 Å, with α = 90.0°, β = 90.1° and γ = 90.0°.

The force constants come from moving each of the 24 atoms of the primitive cell by ±0.02 Å along three axes, in a supercell of 2688 atoms whose shortest repeat is 36.4 Å. On a mesh of 20×12×4 wave vectors, which avoids Γ, the frequencies reach 17.73 THz and average 6.80 THz. The lowest is 0.19 THz, so none is imaginary.

The mesh's modes are spread as follows, per atom of the crystal. Each mode is divided among the elements by their shares of its kinetic energy.

| Frequency (THz) | All | O | Na | Ag | In | Hg |
| --- | --- | --- | --- | --- | --- | --- |
| 0.00 to 0.59 | 0.0426 | 0.0002 | 0.0002 | 0.0152 | 0.0008 | 0.0262 |
| 0.59 to 1.18 | 0.2205 | 0.0009 | 0.0008 | 0.0732 | 0.0033 | 0.1423 |
| 1.18 to 1.77 | 0.2495 | 0.0022 | 0.0017 | 0.0705 | 0.0091 | 0.1659 |
| 1.77 to 2.36 | 0.1870 | 0.0036 | 0.0024 | 0.0783 | 0.0158 | 0.0870 |
| 2.36 to 2.95 | 0.1694 | 0.0064 | 0.0043 | 0.0825 | 0.0327 | 0.0436 |
| 2.95 to 3.55 | 0.1526 | 0.0082 | 0.0064 | 0.0526 | 0.0713 | 0.0142 |
| 3.55 to 4.14 | 0.1605 | 0.0077 | 0.0124 | 0.0431 | 0.0847 | 0.0126 |
| 4.14 to 4.73 | 0.1661 | 0.0056 | 0.0484 | 0.0592 | 0.0479 | 0.0051 |
| 4.73 to 5.32 | 0.1386 | 0.0047 | 0.0783 | 0.0170 | 0.0376 | 0.0009 |
| 5.32 to 5.91 | 0.1315 | 0.0049 | 0.0820 | 0.0047 | 0.0388 | 0.0010 |
| 5.91 to 6.50 | 0.0907 | 0.0028 | 0.0611 | 0.0016 | 0.0248 | 0.0004 |
| 6.50 to 7.09 | 0.1215 | 0.0037 | 0.0914 | 0.0007 | 0.0254 | 0.0003 |
| 7.09 to 7.68 | 0.1184 | 0.0047 | 0.0772 | 0.0003 | 0.0360 | 0.0001 |
| 7.68 to 8.27 | 0.0474 | 0.0029 | 0.0242 | 0.0003 | 0.0200 | 0.0001 |
| 8.27 to 8.86 | 0.0036 | 0.0002 | 0.0015 | 0.0000 | 0.0018 | 0.0000 |
| 9.45 to 10.05 | 0.0326 | 0.0303 | 0.0008 | 0.0000 | 0.0014 | 0.0000 |
| 10.05 to 10.64 | 0.0938 | 0.0892 | 0.0019 | 0.0000 | 0.0026 | 0.0000 |
| 10.64 to 11.23 | 0.1251 | 0.1172 | 0.0010 | 0.0000 | 0.0068 | 0.0000 |
| 11.23 to 11.82 | 0.1125 | 0.1050 | 0.0006 | 0.0001 | 0.0068 | 0.0000 |
| 11.82 to 12.41 | 0.0833 | 0.0766 | 0.0004 | 0.0000 | 0.0064 | 0.0000 |
| 12.41 to 13.00 | 0.0890 | 0.0819 | 0.0003 | 0.0000 | 0.0066 | 0.0000 |
| 13.00 to 13.59 | 0.0846 | 0.0779 | 0.0004 | 0.0000 | 0.0063 | 0.0000 |
| 13.59 to 14.18 | 0.0552 | 0.0519 | 0.0001 | 0.0000 | 0.0031 | 0.0000 |
| 14.18 to 14.77 | 0.0815 | 0.0789 | 0.0003 | 0.0000 | 0.0024 | 0.0000 |
| 14.77 to 15.36 | 0.0723 | 0.0693 | 0.0003 | 0.0001 | 0.0025 | 0.0000 |
| 15.36 to 15.95 | 0.0552 | 0.0542 | 0.0002 | 0.0001 | 0.0008 | 0.0000 |
| 15.95 to 16.55 | 0.0851 | 0.0809 | 0.0010 | 0.0001 | 0.0030 | 0.0000 |
| 16.55 to 17.14 | 0.0192 | 0.0180 | 0.0002 | 0.0001 | 0.0008 | 0.0000 |
| 17.14 to 17.73 | 0.0107 | 0.0098 | 0.0001 | 0.0001 | 0.0006 | 0.0000 |

#### Heat capacity and entropy

With x = hν/kT, a mode adds k·x²eˣ/(eˣ − 1)² to the heat capacity, k[x/(eˣ − 1) − ln(1 − e⁻ˣ)] to the entropy, and hν/2 + kT ln(1 − e⁻ˣ) to the free energy. These are averaged over the mesh, and given per atom. The mean square frequency is 70.05 THz², which corresponds to a Debye temperature of (h/k)·√(5⟨ν²⟩/3) = 519 K.

| T (K) | Free energy (meV) | Energy (meV) | Entropy (k) | Cv (k) | Cv (J/(g K)) |
| --- | --- | --- | --- | --- | --- |
| 0 | 42.19 | 42.19 | 0.0000 | 0.0000 | 0.0000 |
| 30 | 41.85 | 42.79 | 0.3627 | 0.5615 | 0.0586 |
| 40 | 41.46 | 43.36 | 0.5520 | 0.7607 | 0.0793 |
| 50 | 40.90 | 44.10 | 0.7413 | 0.9389 | 0.0979 |
| 75 | 38.81 | 46.53 | 1.1947 | 1.3058 | 0.1362 |
| 100 | 35.78 | 49.67 | 1.6113 | 1.5943 | 0.1663 |
| 125 | 31.89 | 53.36 | 1.9934 | 1.8314 | 0.1910 |
| 150 | 27.21 | 57.53 | 2.3452 | 2.0270 | 0.2114 |
| 200 | 15.73 | 66.93 | 2.9708 | 2.3160 | 0.2416 |
| 250 | 1.74 | 77.34 | 3.5093 | 2.5047 | 0.2613 |
| 300 | −14.41 | 88.42 | 3.9778 | 2.6297 | 0.2743 |
| 350 | −32.46 | 99.95 | 4.3900 | 2.7147 | 0.2832 |
| 400 | −52.18 | 111.78 | 4.7566 | 2.7745 | 0.2894 |
| 450 | −73.39 | 123.83 | 5.0860 | 2.8178 | 0.2939 |
| 500 | −95.96 | 136.04 | 5.3846 | 2.8500 | 0.2973 |
| 600 | −144.68 | 160.81 | 5.9084 | 2.8935 | 0.3018 |
| 700 | −197.58 | 185.87 | 6.3567 | 2.9207 | 0.3047 |
| 800 | −254.07 | 211.12 | 6.7479 | 2.9388 | 0.3065 |
| 900 | −313.75 | 236.50 | 7.0948 | 2.9513 | 0.3078 |
| 1000 | −376.25 | 261.97 | 7.4063 | 2.9604 | 0.3088 |

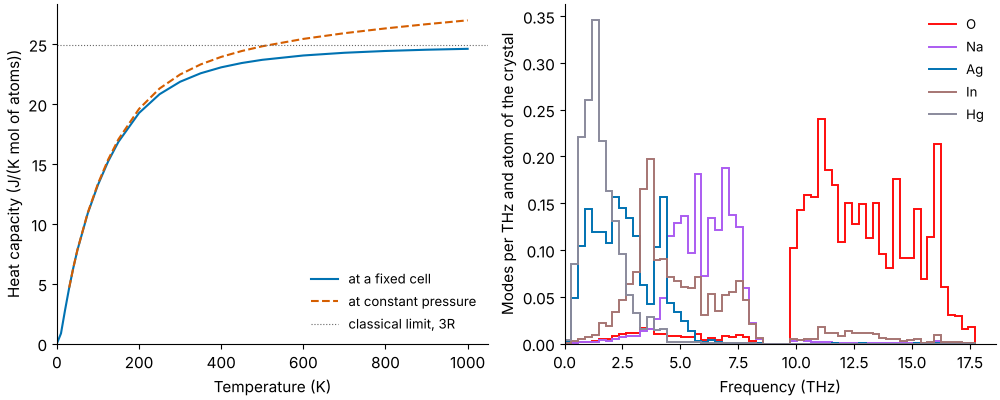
The lattice's heat capacity in S179 (left), and the density of the phonons from which it comes, divided among the elements by their shares of each mode's kinetic energy (right).

#### Stiffness

The cell was strained by ±0.6% in each of the six Voigt directions, with shears as engineering strains, and its atoms were relaxed each time. x, y and z are the Cartesian axes in which the conventional cell's unit vectors are a = (0.000, 1.000, 0.000), b = (−1.000, 0.000, 0.000), c = (0.000, −0.002, 1.000). Stresses are in GPa, and positive in tension.

| Strain | xx | yy | zz | yz | xz | xy | Energy (meV/atom) | Largest shift (Å) |
| --- | --- | --- | --- | --- | --- | --- | --- | --- |
| +xx | 0.859 | 0.346 | 0.262 | −0.009 | 0.000 | 0.000 | 0.250 | 0.014 |
| −xx | −0.894 | −0.357 | −0.274 | 0.012 | 0.000 | 0.000 | 0.257 | 0.014 |
| +yy | 0.343 | 0.838 | 0.262 | 0.009 | 0.000 | 0.000 | 0.244 | 0.018 |
| −yy | −0.360 | −0.866 | −0.275 | −0.013 | 0.000 | 0.000 | 0.249 | 0.018 |
| +zz | 0.258 | 0.258 | 0.815 | 0.002 | 0.000 | 0.000 | 0.237 | 0.013 |
| −zz | −0.279 | −0.279 | −0.854 | −0.002 | 0.000 | 0.000 | 0.245 | 0.012 |
| +yz | −0.011 | 0.011 | −0.002 | 0.131 | 0.000 | 0.000 | 0.039 | 0.018 |
| −yz | 0.009 | −0.012 | −0.007 | −0.136 | 0.000 | 0.000 | 0.040 | 0.017 |
| +xz | 0.000 | −0.001 | −0.004 | 0.002 | 0.121 | −0.008 | 0.036 | 0.020 |
| −xz | −0.001 | −0.001 | −0.004 | 0.003 | −0.121 | 0.008 | 0.036 | 0.020 |
| +xy | 0.000 | −0.003 | −0.001 | 0.000 | −0.008 | 0.258 | 0.076 | 0.012 |
| −xy | 0.000 | −0.003 | −0.001 | 0.000 | 0.008 | −0.258 | 0.075 | 0.012 |

Each column of the stiffness is the difference between two such stresses over 0.012. So C₁₁ = (0.859 − (−0.894))/0.012 = 146.1 GPa. Making the matrix symmetric and giving it the relaxed structure's symmetry changes no entry by more than 0.1 GPa.

| C (GPa) | xx | yy | zz | yz | xz | xy |
| --- | --- | --- | --- | --- | --- | --- |
| xx | 146.1 | 58.6 | 44.7 | −1.7 | 0.0 | 0.0 |
| yy | 58.6 | 142.0 | 44.7 | 1.9 | 0.0 | 0.0 |
| zz | 44.7 | 44.7 | 139.1 | 0.4 | 0.0 | 0.0 |
| yz | −1.7 | 1.9 | 0.4 | 22.3 | 0.0 | 0.0 |
| xz | 0.0 | 0.0 | 0.0 | 0.0 | 20.1 | −1.4 |
| xy | 0.0 | 0.0 | 0.0 | 0.0 | −1.4 | 43.0 |

Its least eigenvalue is 20.1 GPa, so it resists every strain. Its inverse is the compliance S, and one over the sum of S's upper left nine entries is the static bulk modulus under even pressure, 80.1 GPa.

#### Grüneisen parameters

The force constants were calculated again in each of the twelve strained cells. A mode with eigenvector e and angular frequency ω then has γᵢ = −⟨e|∂D/∂εᵢ|e⟩/(2ω²) = −∂ln ω/∂εᵢ, where D is the dynamical matrix, and its volume parameter is the mean of γ along x, y and z. The optical modes at Γ are these. Each tensor is given the relaxed structure's symmetry, since a supercell can have less. Modes within 0.005 THz share their mean. No separate long-range electric term is added to the phonons, so the splitting of longitudinal from transverse optical modes is missing at Γ and rough near it.

| Mode | THz | Mostly | γ xx | γ yy | γ zz | γ volume |
| --- | --- | --- | --- | --- | --- | --- |
| 4 | 0.59 | Hg 50% | −1.01 | 1.01 | 3.36 | 1.12 |
| 5 | 0.66 | In 38% | −0.18 | 0.02 | 1.90 | 0.58 |
| 6 | 0.69 | Hg 66% | −0.34 | 3.00 | 1.37 | 1.34 |
| 7 | 0.77 | Hg 76% | 1.07 | 2.96 | 5.27 | 3.10 |
| 8 | 0.77 | Hg 79% | 1.07 | 2.96 | 5.27 | 3.10 |
| 9 | 1.11 | Hg 78% | 0.03 | 2.84 | 5.51 | 2.79 |
| 10 | 1.14 | Hg 72% | 3.17 | 6.99 | 3.49 | 4.55 |
| 11 | 1.20 | Hg 58% | −0.09 | 2.89 | 2.03 | 1.61 |
| 12 | 1.36 | In 53% | 1.51 | 2.55 | 5.03 | 3.03 |
| 13 | 1.38 | In 69% | 2.42 | 1.05 | 3.71 | 2.39 |
| 14 | 1.43 | Hg 61% | 0.88 | 0.75 | 3.91 | 1.85 |
| 15 | 1.60 | Hg 57% | 1.86 | 3.18 | 0.28 | 1.77 |
| 16 | 1.73 | Hg 65% | 1.80 | 2.30 | 4.33 | 2.81 |
| 17 | 1.81 | Hg 52% | 0.94 | 2.12 | 3.78 | 2.28 |
| 18 | 1.82 | Ag 92% | 0.94 | 2.12 | 3.78 | 2.28 |
| 19 | 1.99 | In 41% | 1.88 | 1.86 | 3.08 | 2.27 |
| 20 | 2.17 | Ag 83% | −0.39 | 2.30 | 4.59 | 2.17 |
| 21 | 2.23 | Hg 73% | 1.41 | 2.26 | 1.79 | 1.82 |
| 22 | 2.43 | Ag 55% | 1.44 | 0.61 | 3.75 | 1.93 |
| 23 | 2.54 | Ag 71% | 1.98 | 2.16 | 4.14 | 2.76 |
| 24 | 2.86 | Ag 99% | −0.63 | 0.37 | 3.92 | 1.22 |
| 25 | 2.91 | Hg 37% | 1.45 | 1.72 | 2.96 | 2.04 |
| 26 | 3.04 | Ag 54% | 1.52 | 1.53 | 3.94 | 2.33 |
| 27 | 3.56 | In 78% | 0.35 | 0.56 | 0.59 | 0.50 |
| 28 | 3.88 | In 74% | 0.62 | 0.36 | 1.07 | 0.68 |
| 29 | 3.96 | Ag 43% | 1.19 | 1.10 | 2.13 | 1.48 |
| 30 | 4.00 | Na 87% | 2.11 | 1.09 | 2.96 | 2.05 |
| 31 | 4.01 | Na 85% | 1.03 | 2.02 | 2.86 | 1.97 |
| 32 | 4.08 | In 91% | −0.16 | 0.98 | 0.25 | 0.35 |
| 33 | 4.15 | Ag 74% | 1.34 | 1.43 | 3.41 | 2.06 |
| 34 | 4.26 | In 93% | 0.35 | 1.08 | 0.59 | 0.67 |
| 35 | 4.29 | Ag 87% | 1.14 | 0.93 | 3.65 | 1.90 |
| 36 | 4.55 | Na 87% | 2.01 | 1.95 | 3.22 | 2.39 |
| 37 | 4.55 | Na 87% | 2.01 | 1.95 | 3.22 | 2.39 |
| 38 | 4.68 | Na 97% | 1.01 | 1.70 | 2.11 | 1.61 |
| 39 | 5.13 | Na 97% | 1.88 | 1.42 | 2.41 | 1.91 |
| 40 | 5.33 | Ag 75% | 1.08 | 0.74 | 2.34 | 1.39 |
| 41 | 5.82 | Na 83% | 1.93 | 1.91 | 3.36 | 2.40 |
| 42 | 6.51 | Na 80% | 1.66 | 1.60 | 2.47 | 1.91 |
| 43 | 7.13 | Na 79% | 0.81 | 1.94 | 1.06 | 1.27 |
| 44 | 7.45 | Na 82% | 0.65 | 2.45 | 1.58 | 1.56 |
| 45 | 7.47 | Na 85% | 1.69 | 1.80 | 2.36 | 1.95 |
| 46 | 7.92 | In 64% | 0.79 | 1.27 | 0.65 | 0.90 |
| 47 | 8.33 | Na 88% | 1.89 | 2.05 | 0.52 | 1.49 |
| 48 | 8.39 | In 55% | 1.12 | 1.22 | 1.18 | 1.17 |
| 49 | 9.81 | O 90% | 1.62 | 1.65 | 1.51 | 1.60 |
| 50 | 9.81 | O 90% | 1.62 | 1.65 | 1.51 | 1.60 |
| 51 | 9.98 | O 91% | 2.76 | 0.40 | 1.49 | 1.55 |
| 52 | 9.99 | O 91% | 0.38 | 2.74 | 1.50 | 1.54 |
| 53 | 10.04 | O 98% | 2.29 | 1.47 | 1.11 | 1.62 |
| 54 | 10.32 | O 98% | 2.11 | 1.39 | 1.08 | 1.53 |
| 55 | 10.85 | O 89% | 1.96 | 0.50 | 0.90 | 1.12 |
| 56 | 10.85 | O 89% | 0.50 | 1.90 | 0.90 | 1.10 |
| 57 | 11.03 | O 98% | 0.95 | 2.31 | 0.99 | 1.42 |
| 58 | 11.59 | O 88% | 0.88 | 0.89 | 0.57 | 0.78 |
| 59 | 11.59 | O 89% | 0.88 | 0.89 | 0.57 | 0.78 |
| 60 | 11.70 | O 96% | 1.19 | 1.66 | 1.07 | 1.31 |
| 61 | 12.48 | O 85% | 2.52 | 0.84 | 0.70 | 1.35 |
| 62 | 12.54 | O 93% | 1.46 | 0.78 | 0.87 | 1.04 |
| 63 | 12.84 | O 81% | 2.36 | 2.09 | −1.13 | 1.11 |
| 64 | 13.06 | O 91% | 0.95 | 0.83 | 0.68 | 0.82 |
| 65 | 13.29 | O 89% | 2.02 | 1.79 | −0.09 | 1.24 |
| 66 | 14.53 | O 99% | 0.09 | 2.21 | 0.67 | 0.99 |
| 67 | 15.27 | O 97% | 0.89 | 1.30 | 0.66 | 0.95 |
| 68 | 15.31 | O 97% | 0.75 | 1.44 | 0.59 | 0.93 |
| 69 | 15.96 | O 99% | 0.84 | 1.04 | 0.55 | 0.81 |
| 70 | 16.12 | O 90% | 1.13 | 1.09 | 0.47 | 0.90 |
| 71 | 16.17 | O 98% | 0.91 | 0.84 | 0.63 | 0.79 |
| 72 | 17.72 | O 92% | 1.08 | 1.06 | 0.95 | 1.03 |

Over the whole mesh, with the branches numbered by frequency at each wave vector:

| Branch | Range (THz) | Mean γ | Its standard deviation | Heat capacity at 300 K (k) | Mostly |
| --- | --- | --- | --- | --- | --- |
| 1 | 0.19 to 0.74 | 5.40 | 4.79 | 0.999 | Hg 63% |
| 2 | 0.23 to 0.89 | 3.55 | 1.35 | 0.999 | Hg 63% |
| 3 | 0.37 to 1.00 | 2.74 | 0.87 | 0.999 | Hg 64% |
| 4 | 0.61 to 1.08 | 3.49 | 1.08 | 0.998 | Hg 66% |
| 5 | 0.69 to 1.18 | 2.65 | 0.82 | 0.998 | Hg 61% |
| 6 | 0.75 to 1.29 | 2.95 | 0.58 | 0.997 | Hg 67% |
| 7 | 0.81 to 1.36 | 2.66 | 0.50 | 0.997 | Hg 74% |
| 8 | 0.91 to 1.45 | 2.56 | 0.45 | 0.996 | Hg 73% |
| 9 | 1.12 to 1.66 | 2.40 | 0.35 | 0.996 | Hg 72% |
| 10 | 1.13 to 1.70 | 2.45 | 0.38 | 0.995 | Hg 68% |
| 11 | 1.21 to 1.75 | 2.41 | 0.46 | 0.995 | Hg 63% |
| 12 | 1.25 to 1.95 | 2.18 | 0.36 | 0.994 | Hg 66% |
| 13 | 1.37 to 2.06 | 2.34 | 0.41 | 0.993 | Hg 64% |
| 14 | 1.45 to 2.19 | 2.34 | 0.35 | 0.992 | Hg 50% |
| 15 | 1.53 to 2.35 | 2.90 | 0.47 | 0.991 | Ag 48% |
| 16 | 1.63 to 2.51 | 2.32 | 0.51 | 0.989 | Ag 52% |
| 17 | 1.77 to 2.61 | 2.49 | 0.45 | 0.988 | Hg 45% |
| 18 | 1.84 to 2.91 | 2.07 | 0.35 | 0.987 | Ag 54% |
| 19 | 2.08 to 3.06 | 1.81 | 0.35 | 0.985 | Ag 49% |
| 20 | 2.16 to 3.25 | 1.62 | 0.48 | 0.983 | Ag 44% |
| 21 | 2.21 to 3.49 | 1.51 | 0.53 | 0.981 | Ag 46% |
| 22 | 2.39 to 3.59 | 1.39 | 0.64 | 0.980 | In 45% |
| 23 | 2.53 to 3.72 | 1.23 | 0.55 | 0.978 | In 42% |
| 24 | 2.75 to 3.88 | 1.25 | 0.51 | 0.976 | In 49% |
| 25 | 2.87 to 3.91 | 0.83 | 0.34 | 0.974 | In 67% |
| 26 | 2.97 to 4.12 | 1.28 | 0.61 | 0.972 | In 47% |
| 27 | 3.34 to 4.19 | 1.07 | 0.48 | 0.970 | In 57% |
| 28 | 3.46 to 4.54 | 1.43 | 0.64 | 0.966 | Ag 49% |
| 29 | 3.65 to 4.98 | 1.48 | 0.37 | 0.964 | Ag 51% |
| 30 | 3.86 to 5.12 | 1.45 | 0.46 | 0.960 | In 32% |
| 31 | 3.89 to 5.29 | 1.41 | 0.42 | 0.958 | In 37% |
| 32 | 4.10 to 5.51 | 1.57 | 0.36 | 0.955 | Na 47% |
| 33 | 4.15 to 5.57 | 1.46 | 0.43 | 0.952 | Na 40% |
| 34 | 4.23 to 5.68 | 1.42 | 0.36 | 0.949 | Na 43% |
| 35 | 4.29 to 5.81 | 1.58 | 0.34 | 0.946 | Na 65% |
| 36 | 4.56 to 6.02 | 1.66 | 0.39 | 0.943 | Na 66% |
| 37 | 4.59 to 6.19 | 1.73 | 0.38 | 0.938 | Na 67% |
| 38 | 4.69 to 6.28 | 1.68 | 0.35 | 0.936 | Na 67% |
| 39 | 5.09 to 6.50 | 1.63 | 0.22 | 0.928 | Na 66% |
| 40 | 5.31 to 6.53 | 1.63 | 0.18 | 0.925 | Na 66% |
| 41 | 5.75 to 7.10 | 1.64 | 0.37 | 0.919 | Na 72% |
| 42 | 6.10 to 7.13 | 1.49 | 0.23 | 0.912 | Na 73% |
| 43 | 6.18 to 7.43 | 1.47 | 0.17 | 0.905 | Na 76% |
| 44 | 6.54 to 7.45 | 1.83 | 0.26 | 0.901 | Na 79% |
| 45 | 6.77 to 7.86 | 1.48 | 0.29 | 0.897 | Na 68% |
| 46 | 6.88 to 7.91 | 1.31 | 0.30 | 0.893 | In 47% |
| 47 | 7.29 to 8.34 | 1.66 | 0.29 | 0.882 | Na 64% |
| 48 | 7.48 to 8.38 | 1.58 | 0.38 | 0.880 | Na 59% |
| 49 | 9.78 to 10.61 | 1.57 | 0.03 | 0.808 | O 94% |
| 50 | 9.91 to 10.78 | 1.53 | 0.02 | 0.802 | O 95% |
| 51 | 9.99 to 10.90 | 1.51 | 0.05 | 0.793 | O 96% |
| 52 | 10.07 to 11.17 | 1.51 | 0.07 | 0.786 | O 95% |
| 53 | 10.09 to 11.38 | 1.48 | 0.06 | 0.779 | O 92% |
| 54 | 10.34 to 11.48 | 1.48 | 0.05 | 0.774 | O 94% |
| 55 | 10.87 to 11.67 | 1.44 | 0.11 | 0.766 | O 94% |
| 56 | 10.97 to 11.83 | 1.28 | 0.12 | 0.760 | O 93% |
| 57 | 11.06 to 12.46 | 1.30 | 0.10 | 0.747 | O 93% |
| 58 | 11.60 to 12.49 | 1.12 | 0.21 | 0.740 | O 91% |
| 59 | 11.66 to 12.66 | 1.17 | 0.18 | 0.731 | O 92% |
| 60 | 11.73 to 13.02 | 1.12 | 0.13 | 0.721 | O 93% |
| 61 | 12.42 to 13.46 | 1.09 | 0.10 | 0.708 | O 92% |
| 62 | 12.58 to 13.92 | 1.02 | 0.05 | 0.696 | O 93% |
| 63 | 12.87 to 14.04 | 1.02 | 0.07 | 0.688 | O 93% |
| 64 | 13.04 to 14.36 | 0.98 | 0.08 | 0.678 | O 93% |
| 65 | 13.32 to 14.52 | 0.95 | 0.07 | 0.663 | O 95% |
| 66 | 14.34 to 14.69 | 0.92 | 0.06 | 0.652 | O 97% |
| 67 | 14.68 to 15.28 | 0.93 | 0.03 | 0.634 | O 96% |
| 68 | 14.90 to 15.50 | 0.86 | 0.05 | 0.623 | O 95% |
| 69 | 15.24 to 16.16 | 0.80 | 0.02 | 0.604 | O 98% |
| 70 | 15.39 to 16.22 | 0.80 | 0.04 | 0.597 | O 96% |
| 71 | 15.86 to 16.75 | 0.79 | 0.03 | 0.588 | O 95% |
| 72 | 16.09 to 17.73 | 0.83 | 0.06 | 0.565 | O 95% |

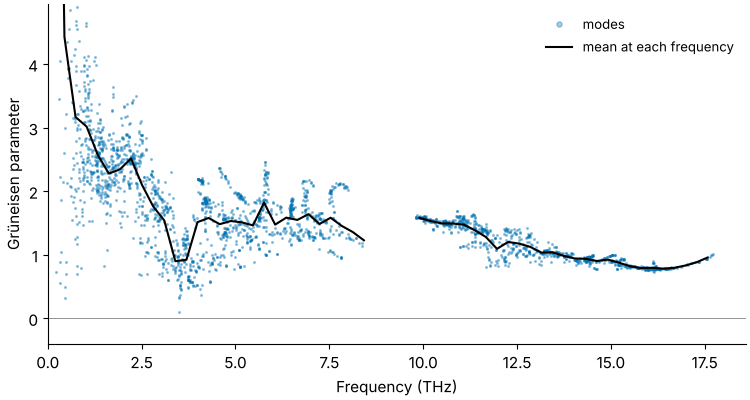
The volume Grüneisen parameters of 2,500 modes of S179 picked at random from the mesh, of which 18 lie outside the plot. A positive one softens as the crystal swells. Modes with a negative one hold 0.0% of the heat capacity at 300 K.

#### Expansion to first order

Warming at a fixed cell builds up a thermal pressure, positive in compression, whose slope with temperature is Σ c·γᵢ/V over the modes, where c is a mode's heat capacity. Letting the cell yield turns that into α = S·Σ c·γ/V. At 300 K, Cv = 2.6297 k per atom and V = 15.354 Å³ per atom, so Cv/V = 2.3646 MPa/K.

| Direction | γ, weighted by heat capacity | Thermal pressure's slope (MPa/K) | α (10⁻⁶/K) |
| --- | --- | --- | --- |
| xx | 1.849 | 4.372 | 18.29 |
| yy | 1.699 | 4.018 | 14.60 |
| zz | 1.751 | 4.140 | 19.17 |
| yz | 0.074 | 0.174 | 7.70 |
| xz | 0.000 | 0.000 | 0.00 |
| xy | 0.000 | 0.000 | 0.00 |

The first three add up to a volume coefficient of 52.1×10⁻⁶/K, and the shears are engineering strains. The tensor's principal values are 12.4, 18.3, 21.4×10⁻⁶/K. Zero-point motion alone swells the static cell by 0.72% in volume. The heat capacity at constant pressure adds T·V·α·C·α, which is 0.0732 k per atom at 300 K.

| T (K) | γ = αBV/Cv | α along a (10⁻⁶/K) | along b | along c | α volume | Volume over the static one (%) | Cp (J/(K mol of atoms)) |
| --- | --- | --- | --- | --- | --- | --- | --- |
| 30 | 2.654 | 5.77 | 8.60 | 2.35 | 16.73 | 0.739 | 4.675 |
| 40 | 2.476 | 6.52 | 9.69 | 4.92 | 21.15 | 0.758 | 6.339 |
| 50 | 2.349 | 7.11 | 10.49 | 7.14 | 24.76 | 0.781 | 7.830 |
| 75 | 2.159 | 8.40 | 12.02 | 11.21 | 31.64 | 0.852 | 10.914 |
| 100 | 2.048 | 9.59 | 13.30 | 13.75 | 36.65 | 0.938 | 13.357 |
| 125 | 1.970 | 10.68 | 14.41 | 15.40 | 40.51 | 1.035 | 15.381 |
| 150 | 1.912 | 11.62 | 15.35 | 16.53 | 43.52 | 1.140 | 17.067 |
| 200 | 1.836 | 13.05 | 16.76 | 17.91 | 47.73 | 1.369 | 19.597 |
| 250 | 1.791 | 13.98 | 17.68 | 18.68 | 50.36 | 1.615 | 21.300 |
| 300 | 1.764 | 14.60 | 18.29 | 19.15 | 52.06 | 1.871 | 22.473 |
| 350 | 1.746 | 15.02 | 18.70 | 19.46 | 53.20 | 2.134 | 23.313 |
| 400 | 1.733 | 15.32 | 18.99 | 19.67 | 53.99 | 2.402 | 23.941 |
| 450 | 1.725 | 15.53 | 19.20 | 19.81 | 54.56 | 2.674 | 24.430 |
| 500 | 1.719 | 15.69 | 19.35 | 19.92 | 54.98 | 2.948 | 24.826 |
| 600 | 1.710 | 15.90 | 19.56 | 20.07 | 55.55 | 3.501 | 25.442 |
| 700 | 1.705 | 16.04 | 19.69 | 20.16 | 55.90 | 4.058 | 25.920 |
| 800 | 1.702 | 16.13 | 19.78 | 20.22 | 56.14 | 4.618 | 26.319 |
| 900 | 1.699 | 16.19 | 19.84 | 20.26 | 56.30 | 5.181 | 26.671 |
| 1000 | 1.698 | 16.23 | 19.88 | 20.29 | 56.42 | 5.744 | 26.993 |

Under 30 K the mesh is too coarse for the few modes that count.

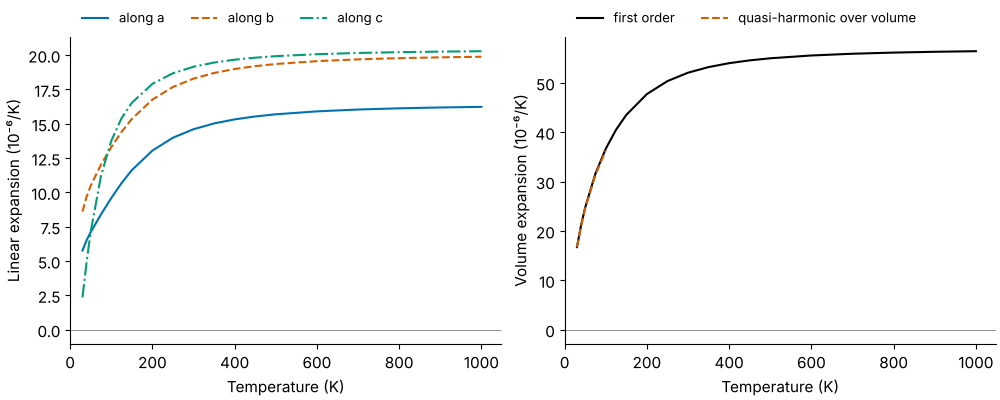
The coefficients of thermal expansion of S179, along the conventional cell's axes to first order (left) and of its volume (right). The quasi-harmonic curve ends where its least free energy leaves the volumes in the fit, or at 1,000 K.

#### The quasi-harmonic approximation over volume

At each of these volumes the cell's shape and the atoms were relaxed in the static potential, and the phonons were calculated again. Energies are in meV per atom, the static one being measured from the static minimum.

| Change (%) | Volume (Å³/atom) | Static energy | Static pressure (GPa) | Lowest mode (THz) | Mean (THz) | Phonons' free energy at 0 K | 300 K | 600 K | 900 K | In the fit |
| --- | --- | --- | --- | --- | --- | --- | --- | --- | --- | --- |
| −3.5 | 14.817 | 5.11 | 3.182 | 0.20 | 7.133 | 44.25 | −9.02 | −134.60 | −298.83 | yes |
| −2.0 | 15.047 | 1.61 | 1.721 | 0.20 | 6.985 | 43.33 | −11.42 | −139.08 | −305.46 | yes |
| −1.0 | 15.200 | 0.39 | 0.829 | 0.20 | 6.891 | 42.75 | −12.95 | −141.95 | −309.70 | yes |
| 0.0 | 15.354 | 0.00 | 0.000 | 0.19 | 6.800 | 42.19 | −14.42 | −144.69 | −313.75 | yes |
| 1.0 | 15.507 | 0.38 | −0.774 | 0.19 | 6.713 | 41.65 | −15.84 | −147.35 | −317.70 | yes |
| 2.0 | 15.661 | 1.47 | −1.496 | 0.05 | 6.630 | 41.13 | −17.16 | −149.80 | −321.29 | no |
| 3.5 | 15.891 | 4.34 | −2.491 | 0.07 | 6.510 | 40.38 | −19.15 | −153.54 | −326.83 | no |
| 5.0 | 16.122 | 8.58 | −3.391 | 0.03 | 6.396 | 39.68 | −21.11 | −157.22 | −332.29 | no |
| 7.0 | 16.429 | 16.13 | −4.456 | 0.06 | 6.254 | 38.79 | −23.54 | −161.79 | −339.04 | no |
| 9.5 | 16.813 | 28.18 | −5.552 | 0.40i | 6.082 | 37.74 | −25.27 | −164.09 | −341.66 | no |

Modes that are imaginary or under 0.1 THz are left out of the sums, and take their entropy with them. So the fit uses the longest run of volumes round the static one in which a real lowest mode keeps a third of its frequency, the share that is left out changes by under 0.05%, the cell relaxed, and the results lie on smooth curves.

The static energy is fitted by a third-order Birch–Murnaghan curve, which gives the calculated pressures within 0.01 GPa, and the phonons' free energy by a parabola, which misses it at 300 K by at most 0.005 meV per atom. Their sum F is least at the equilibrium volume. There B = V·∂²F/∂V², α = (∂s/∂V)/B with s the entropy, and Cp = Cv + T·V·B·α².

| T (K) | Volume (Å³/atom) | B (GPa) | α volume (10⁻⁶/K) | The same to first order | Cp (J/(K mol of atoms)) |
| --- | --- | --- | --- | --- | --- |
| 0 | 15.4634 | 79.1 | 0.0 | 0.0 | 0.000 |
| 50 | 15.4734 | 78.9 | 24.6 | 24.8 | 7.923 |
| 75 | 15.4843 | 78.8 | 31.4 | 31.6 | 11.019 |
| 100 | 15.4976 | 78.7 | 36.3 | 36.7 | 13.472 |

By 125 K the least free energy has left the volumes in the fit, and no value is given.

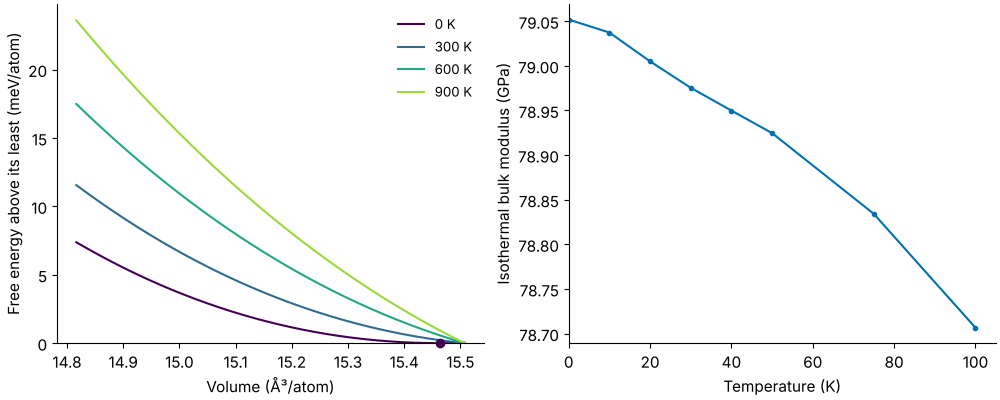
The fitted quasi-harmonic free energy of S179 against volume, each curve measured from its own lowest value, with a dot on each minimum that lies inside the range (left). The bulk modulus is the curvature at the minimum (right).

#### Error bars

The first-order calculation was repeated with a supercell of 1176 atoms, a mesh of 14×8×2 and strains of ±1.0%. Its lowest mode is 0.29 THz. At 300 K the two runs give the following.

| Run | α along a (10⁻⁶/K) | along b | along c | α volume | γ = αBV/Cv | Static B (GPa) | Cp (J/(K mol of atoms)) | Entropy (J/(K mol of atoms)) |
| --- | --- | --- | --- | --- | --- | --- | --- | --- |
| Main | 14.60 | 18.29 | 19.15 | 52.06 | 1.76 | 80.10 | 22.47 | 33.07 |
| Repeated | 14.56 | 18.10 | 19.51 | 52.19 | 1.77 | 80.14 | 22.48 | 33.07 |

The route over volume ends at 100 K, so the two theories' difference there is carried to 300 K in proportion to the temperature.

| Value | Source | Arithmetic | Change |
| --- | --- | --- | --- |
| Volume expansion, first order (10⁻⁶/K) | supercell, mesh and strain | 52.19 − 52.06 | 0.13 |
| Volume expansion, first order (10⁻⁶/K) | the two theories | (36.30 − 36.65) × 300/100 | −1.05 |
| Grüneisen parameter, αBV/Cv | supercell, mesh and strain | 1.77 − 1.76 | 0.01 |
| Grüneisen parameter, αBV/Cv | the two theories | −1.05 × 0.0339, which is BV/Cv in 10⁶ K | −0.04 |
| Cp (J/(K mol of atoms)) | supercell, mesh and strain | 22.48 − 22.47 | 0.01 |
| Cp (J/(K mol of atoms)) | the expansion's bar | 2 × 1.06/52.06 × 0.61, which is Cp − Cv | 0.02 |
| Vibrational entropy (J/(K mol of atoms)) | supercell, mesh and strain | 33.07 − 33.07 | 0.00 |
| Static bulk modulus (GPa) | supercell, mesh and strain | 80.14 − 80.10 | 0.04 |

A value's bar is the root of the sum of the squares of its changes, and at least one in the last place that is printed.

### The polymorph's values

| At 300 K | Value | Error bar | The bar covers |
| --- | --- | --- | --- |
| Volume expansion, first order (10⁻⁶/K) | 52.1 | ±1.1 | supercell, mesh and strain; the two theories |
| Grüneisen parameter, αBV/Cv | 1.76 | ±0.04 | supercell, mesh and strain; the two theories |
| Cp (J/(K mol of atoms)) | 22.47 | ±0.02 | supercell, mesh and strain; the expansion's bar |
| Vibrational entropy (J/(K mol of atoms)) | 33.07 | ±0.01 | supercell, mesh and strain |
| Static bulk modulus (GPa) | 80.1 | ±0.1 | supercell, mesh and strain |
| Cp (J/(g K)) | 0.282 | ±0.001 | supercell, mesh and strain; the expansion's bar |
| Debye temperature of the hot limit, from the mean square frequency (K) | 519 | not calculated | nothing |

The linear expansion of S179 at 300 K, to first order and in 10⁻⁶/K, is:

| Run | Along a | Along b | Along c | Least principal value | Middle | Greatest |
| --- | --- | --- | --- | --- | --- | --- |
| Main | 14.6 | 18.3 | 19.2 | 12.4 | 18.3 | 21.4 |
| Repeated with other settings | 14.6 | 18.1 | 19.5 | 12.5 | 18.1 | 21.6 |

As a test, six supercells were drawn from the harmonic phonons' own distribution of displacements, with zero-point motion. This is the rms force that the harmonic constants miss in them, as a share of the whole, at the first of 100, 300 and 600 K where it passes 40%. The test's supercell is smaller than the phonons', and has harmonic constants of its own. A large share need not shift an element's mean frequency much.

| T (K) | All atoms of S179 | O | Na | Ag | In | Hg |
| --- | --- | --- | --- | --- | --- | --- |
| 300 | 32% | 23% | 29% | 59% | 23% | 51% |
| 600 | 52% | 32% | 36% | 77% | 31% | 77% |

No bar covers anharmonicity beyond the quasi-harmonic level or the functional's error. In S179 52% of the rms force at 600 K isn't harmonic, so its values at that temperature and above are rough. For Ag in S179 59% of the rms force isn't harmonic at 300 K, so that element's motion is rough from there. No separate long-range electric term is added to the phonons, so the splitting of longitudinal from transverse optical modes is missing at Γ and rough near it. Values above room temperature assume that the phase survives. The electrons' heat capacity is left out.

## Thermal conductivity of the lattice of polymorph S179

The phonons here are calculated in the learned interatomic potential that was used for the structure search.

Phonons carry heat in two ways. Each mode travels as a particle until it is scattered, which gives κ = Σ c·v·v·τ/V from its heat capacity c, group velocity v and lifetime τ. Where branches lie closer together than their widths, heat also passes between them like a wave. That second part, the coherence, comes from the terms of the Green–Kubo formula that join two different branches at one wave vector, each weighted by a Lorentzian of their difference in frequency with the sum of their widths. It is negligible in simple crystals, but its share grows with temperature, and it can dominate in large or soft cells. Both need the modes' widths, and so the cubic part of the energy.

### Polymorph S179

The structure (24 atoms in the primitive cell) is at rest in the potential, and its harmonic constants come from a supercell of 2688 atoms.

#### How anharmonic it is

Six supercells were drawn at each temperature from the harmonic phonons' own distribution of displacements, with zero-point motion and without modes under 0.3 THz. The measure is the rms of the force that the harmonic constants miss, over the rms of the whole force. The test's supercell is smaller than the phonons', and has harmonic constants of its own. Perturbation theory is taken here to be rough where that passes 0.4.

| T (K) | All atoms | O | Na | Ag | In | Hg |
| --- | --- | --- | --- | --- | --- | --- |
| 100 | 0.192 | 0.170 | 0.200 | 0.290 | 0.188 | 0.317 |
| 300 | 0.316 | 0.226 | 0.292 | 0.585 | 0.227 | 0.513 |
| 600 | 0.521 | 0.319 | 0.360 | 0.766 | 0.312 | 0.772 |

#### Third-order force constants

Each atom of the primitive cell was moved by ±0.03 Å along each axis, together with each atom within 5.20 Å of it, in a supercell of 192 atoms. That took 34,128 supercells. From the force F on a third atom, Φ = −[F(+,+) − F(+,−) − F(−,+) + F(−,−)]/(4h²), where h is the step. The constants were kept for the 20,016 ordered sets of three atoms, the first in the primitive cell, that all lie within that range of one another. They should not depend on the order of the three, and averaging over the orders changed them by 0.64%. They should also sum to zero over any one atom, since moving the whole crystal costs nothing. The cut-off breaks that rule slightly, and restoring it changed them by 1.30%.

#### Widths

A mode decays into two others, or merges with one, at a rate given by the golden rule, and its width is that rate over 2π. The sum runs over a mesh of 336 wave vectors, of which 104 are distinct, with tetrahedra for the conservation of energy. Natural isotopes add a width that doesn't depend on temperature. Widths here are full widths in THz, and a lifetime is τ = 1/(2π × width). These are the optical modes at Γ. The rule fails for a mode that is wider than its frequency, and overstates the isotopes' width in a flat branch. No separate long-range electric term is added to the phonons, so the splitting of longitudinal from transverse optical modes is missing at Γ and rough near it.

| Mode | THz | Width at 100 K | 300 K | 600 K | From isotopes | Lifetime at 300 K (ps) |
| --- | --- | --- | --- | --- | --- | --- |
| 4 | 0.59 | 0.0231 | 0.0716 | 0.1437 | 0.0000 | 2.22 |
| 5 | 0.66 | 0.0065 | 0.0208 | 0.0418 | 0.0000 | 7.66 |
| 6 | 0.69 | 0.0302 | 0.0942 | 0.1893 | 0.0000 | 1.69 |
| 7 | 0.77 | 0.0406 | 0.1268 | 0.2546 | 0.0001 | 1.25 |
| 8 | 0.77 | 0.0178 | 0.0567 | 0.1141 | 0.0001 | 2.81 |
| 9 | 1.11 | 0.0488 | 0.1539 | 0.3094 | 0.0001 | 1.03 |
| 10 | 1.14 | 0.1860 | 0.5657 | 1.1332 | 0.0001 | 0.281 |
| 11 | 1.20 | 0.0710 | 0.2224 | 0.4467 | 0.0001 | 0.715 |
| 12 | 1.36 | 0.0202 | 0.0728 | 0.1494 | 0.0000 | 2.19 |
| 13 | 1.38 | 0.0101 | 0.0438 | 0.0922 | 0.0000 | 3.64 |
| 14 | 1.43 | 0.0388 | 0.1228 | 0.2473 | 0.0001 | 1.29 |
| 15 | 1.60 | 0.0808 | 0.2478 | 0.4967 | 0.0001 | 0.642 |
| 16 | 1.73 | 0.0523 | 0.1600 | 0.3208 | 0.0001 | 0.994 |
| 17 | 1.81 | 0.0895 | 0.2726 | 0.5463 | 0.0001 | 0.584 |
| 18 | 1.82 | 0.1792 | 0.5503 | 1.1034 | 0.0003 | 0.289 |
| 19 | 1.99 | 0.0423 | 0.1287 | 0.2581 | 0.0000 | 1.24 |
| 20 | 2.17 | 0.2021 | 0.6216 | 1.2465 | 0.0006 | 0.256 |
| 21 | 2.23 | 0.1179 | 0.3578 | 0.7171 | 0.0001 | 0.445 |
| 22 | 2.43 | 0.1053 | 0.3245 | 0.6509 | 0.0004 | 0.490 |
| 23 | 2.54 | 0.1371 | 0.4193 | 0.8405 | 0.0004 | 0.379 |
| 24 | 2.86 | 0.2060 | 0.6401 | 1.2850 | 0.0016 | 0.248 |
| 25 | 2.91 | 0.0705 | 0.2116 | 0.4240 | 0.0002 | 0.751 |
| 26 | 3.04 | 0.1120 | 0.3327 | 0.6658 | 0.0004 | 0.478 |
| 27 | 3.56 | 0.0342 | 0.1331 | 0.2845 | 0.0003 | 1.19 |
| 28 | 3.88 | 0.0559 | 0.1816 | 0.3737 | 0.0003 | 0.875 |
| 29 | 3.96 | 0.1215 | 0.3595 | 0.7213 | 0.0003 | 0.442 |
| 30 | 4.00 | 0.0475 | 0.1940 | 0.4077 | 0.0000 | 0.820 |
| 31 | 4.01 | 0.0490 | 0.1961 | 0.4106 | 0.0000 | 0.812 |
| 32 | 4.08 | 0.0048 | 0.0293 | 0.0657 | 0.0001 | 5.42 |
| 33 | 4.15 | 0.1533 | 0.4400 | 0.8772 | 0.0020 | 0.360 |
| 34 | 4.26 | 0.0042 | 0.0344 | 0.0801 | 0.0001 | 4.61 |
| 35 | 4.29 | 0.2060 | 0.5838 | 1.1622 | 0.0011 | 0.272 |
| 36 | 4.55 | 0.0160 | 0.0960 | 0.2150 | 0.0000 | 1.66 |
| 37 | 4.55 | 0.0163 | 0.0966 | 0.2160 | 0.0000 | 1.65 |
| 38 | 4.68 | 0.0533 | 0.2110 | 0.4409 | 0.0000 | 0.754 |
| 39 | 5.13 | 0.0146 | 0.0890 | 0.1988 | 0.0000 | 1.79 |
| 40 | 5.33 | 0.1523 | 0.4244 | 0.8448 | 0.0010 | 0.374 |
| 41 | 5.82 | 0.1184 | 0.4047 | 0.8265 | 0.0001 | 0.393 |
| 42 | 6.51 | 0.0452 | 0.1639 | 0.3391 | 0.0001 | 0.970 |
| 43 | 7.13 | 0.0541 | 0.1743 | 0.3550 | 0.0000 | 0.913 |
| 44 | 7.45 | 0.0298 | 0.1157 | 0.2421 | 0.0000 | 1.38 |
| 45 | 7.47 | 0.0987 | 0.3375 | 0.6998 | 0.0000 | 0.472 |
| 46 | 7.92 | 0.0658 | 0.1933 | 0.3896 | 0.0000 | 0.823 |
| 47 | 8.33 | 0.0593 | 0.1753 | 0.3542 | 0.0000 | 0.908 |
| 48 | 8.39 | 0.0523 | 0.1591 | 0.3231 | 0.0000 | 1.00 |
| 49 | 9.81 | 0.1179 | 0.4083 | 0.8436 | 0.0086 | 0.382 |
| 50 | 9.81 | 0.1167 | 0.4083 | 0.8447 | 0.0033 | 0.387 |
| 51 | 9.98 | 0.1100 | 0.3765 | 0.7772 | 0.0008 | 0.422 |
| 52 | 9.99 | 0.1093 | 0.3706 | 0.7631 | 0.0005 | 0.429 |
| 53 | 10.04 | 0.1565 | 0.5161 | 1.0606 | 0.0017 | 0.307 |
| 54 | 10.32 | 0.1139 | 0.4173 | 0.8681 | 0.0020 | 0.380 |
| 55 | 10.85 | 0.0850 | 0.2887 | 0.5963 | 0.0006 | 0.550 |
| 56 | 10.85 | 0.0840 | 0.2713 | 0.5567 | 0.0005 | 0.586 |
| 57 | 11.03 | 0.1363 | 0.3805 | 0.7664 | 0.0056 | 0.412 |
| 58 | 11.59 | 0.0435 | 0.1515 | 0.3138 | 0.0008 | 1.04 |
| 59 | 11.59 | 0.0482 | 0.1627 | 0.3352 | 0.0011 | 0.972 |
| 60 | 11.70 | 0.1264 | 0.3608 | 0.7266 | 0.0020 | 0.439 |
| 61 | 12.48 | 0.1048 | 0.3386 | 0.6951 | 0.0015 | 0.468 |
| 62 | 12.54 | 0.1227 | 0.2794 | 0.5418 | 0.0008 | 0.568 |
| 63 | 12.84 | 0.1331 | 0.3748 | 0.7513 | 0.0009 | 0.424 |
| 64 | 13.06 | 0.0737 | 0.1855 | 0.3646 | 0.0014 | 0.852 |
| 65 | 13.29 | 0.1216 | 0.3366 | 0.6726 | 0.0009 | 0.472 |
| 66 | 14.53 | 0.3051 | 0.6157 | 1.1617 | 0.0014 | 0.258 |
| 67 | 15.27 | 0.2732 | 0.5451 | 1.0257 | 0.0021 | 0.291 |
| 68 | 15.31 | 0.2330 | 0.4805 | 0.9096 | 0.0019 | 0.330 |
| 69 | 15.96 | 0.1809 | 0.3541 | 0.6624 | 0.0064 | 0.441 |
| 70 | 16.12 | 0.2981 | 0.5805 | 1.0855 | 0.0053 | 0.272 |
| 71 | 16.17 | 0.2562 | 0.5014 | 0.9382 | 0.0050 | 0.314 |
| 72 | 17.72 | 0.2437 | 0.5011 | 0.9430 | 0.0000 | 0.318 |

Over the whole mesh at 300 K, with the branches numbered by frequency and the means weighted by heat capacity:

| Branch | Mean THz | Heat capacity (kJ/(m³ K)) | Mean speed (km/s) | Mean width (THz) | Particle conductivity (mW/(m K)) |
| --- | --- | --- | --- | --- | --- |
| 1 | 0.48 | 37.3 | 0.352 | 0.2137 | 8.0 |
| 2 | 0.70 | 37.3 | 0.350 | 0.2007 | 13.8 |
| 3 | 0.82 | 37.3 | 0.324 | 0.2180 | 4.5 |
| 4 | 0.89 | 37.4 | 0.324 | 0.2456 | 3.2 |
| 5 | 0.98 | 37.4 | 0.333 | 0.2772 | 13.3 |
| 6 | 1.09 | 37.4 | 0.343 | 0.2804 | 3.7 |
| 7 | 1.22 | 37.3 | 0.373 | 0.2894 | 9.0 |
| 8 | 1.30 | 37.3 | 0.288 | 0.2845 | 1.1 |
| 9 | 1.39 | 37.3 | 0.321 | 0.2777 | 1.0 |
| 10 | 1.47 | 37.3 | 0.356 | 0.3252 | 6.3 |
| 11 | 1.57 | 37.3 | 0.363 | 0.3114 | 3.0 |
| 12 | 1.67 | 37.2 | 0.462 | 0.3205 | 9.4 |
| 13 | 1.84 | 37.2 | 0.497 | 0.3630 | 11.0 |
| 14 | 1.95 | 37.2 | 0.476 | 0.4694 | 34.1 |
| 15 | 2.08 | 37.1 | 0.456 | 0.5224 | 8.2 |
| 16 | 2.22 | 37.1 | 0.425 | 0.4233 | 15.0 |
| 17 | 2.33 | 37.0 | 0.432 | 0.3792 | 9.9 |
| 18 | 2.49 | 37.0 | 0.713 | 0.4206 | 33.2 |
| 19 | 2.66 | 36.9 | 0.740 | 0.3755 | 25.5 |
| 20 | 2.81 | 36.8 | 0.822 | 0.3040 | 56.0 |
| 21 | 2.97 | 36.8 | 0.636 | 0.3786 | 32.0 |
| 22 | 3.09 | 36.7 | 0.994 | 0.2631 | 64.2 |
| 23 | 3.21 | 36.6 | 0.561 | 0.3557 | 24.4 |
| 24 | 3.35 | 36.6 | 0.834 | 0.2353 | 61.8 |
| 25 | 3.49 | 36.5 | 1.000 | 0.1412 | 159.8 |
| 26 | 3.65 | 36.4 | 0.896 | 0.2618 | 56.6 |
| 27 | 3.79 | 36.3 | 0.496 | 0.2284 | 24.7 |
| 28 | 4.02 | 36.2 | 0.809 | 0.3381 | 78.0 |
| 29 | 4.13 | 36.1 | 0.710 | 0.3918 | 49.6 |
| 30 | 4.37 | 36.0 | 0.879 | 0.2723 | 29.4 |
| 31 | 4.48 | 35.9 | 1.107 | 0.2693 | 44.3 |
| 32 | 4.66 | 35.8 | 1.194 | 0.2221 | 37.0 |
| 33 | 4.81 | 35.7 | 1.163 | 0.2274 | 37.6 |
| 34 | 4.96 | 35.6 | 1.317 | 0.2208 | 39.9 |
| 35 | 5.12 | 35.4 | 1.237 | 0.1712 | 33.6 |
| 36 | 5.26 | 35.3 | 1.188 | 0.1390 | 34.3 |
| 37 | 5.47 | 35.1 | 0.970 | 0.2256 | 18.2 |
| 38 | 5.58 | 35.1 | 1.150 | 0.2418 | 21.1 |
| 39 | 5.92 | 34.8 | 1.085 | 0.1688 | 19.8 |
| 40 | 6.04 | 34.7 | 0.878 | 0.2209 | 12.8 |
| 41 | 6.30 | 34.4 | 0.953 | 0.2276 | 17.2 |
| 42 | 6.59 | 34.2 | 0.713 | 0.1868 | 9.2 |
| 43 | 6.87 | 33.9 | 0.991 | 0.1712 | 13.2 |
| 44 | 7.00 | 33.8 | 0.734 | 0.2270 | 6.8 |
| 45 | 7.18 | 33.6 | 0.869 | 0.1520 | 11.7 |
| 46 | 7.33 | 33.4 | 0.982 | 0.1778 | 12.8 |
| 47 | 7.72 | 33.0 | 0.862 | 0.1780 | 10.5 |
| 48 | 7.80 | 33.0 | 0.974 | 0.1765 | 13.3 |
| 49 | 10.10 | 30.3 | 0.959 | 0.4738 | 4.4 |
| 50 | 10.27 | 30.1 | 0.862 | 0.4215 | 3.9 |
| 51 | 10.54 | 29.7 | 0.766 | 0.4251 | 3.7 |
| 52 | 10.74 | 29.5 | 0.919 | 0.4013 | 4.7 |
| 53 | 10.96 | 29.2 | 0.753 | 0.4172 | 3.1 |
| 54 | 11.09 | 29.0 | 0.922 | 0.3968 | 4.5 |
| 55 | 11.33 | 28.7 | 0.771 | 0.3759 | 3.5 |
| 56 | 11.51 | 28.5 | 0.780 | 0.3150 | 4.3 |
| 57 | 11.85 | 28.0 | 0.848 | 0.3357 | 5.5 |
| 58 | 12.05 | 27.7 | 0.843 | 0.2679 | 6.2 |
| 59 | 12.31 | 27.4 | 1.001 | 0.2998 | 9.2 |
| 60 | 12.60 | 27.0 | 0.999 | 0.2834 | 10.7 |
| 61 | 12.94 | 26.5 | 1.018 | 0.2971 | 7.0 |
| 62 | 13.27 | 26.1 | 1.031 | 0.3474 | 6.3 |
| 63 | 13.50 | 25.8 | 1.034 | 0.4245 | 5.4 |
| 64 | 13.76 | 25.4 | 1.117 | 0.4480 | 5.2 |
| 65 | 14.16 | 24.8 | 0.684 | 0.4532 | 2.5 |
| 66 | 14.47 | 24.4 | 0.479 | 0.4747 | 0.9 |
| 67 | 14.94 | 23.8 | 0.603 | 0.5410 | 1.0 |
| 68 | 15.24 | 23.3 | 0.523 | 0.4714 | 0.9 |
| 69 | 15.77 | 22.6 | 0.758 | 0.4557 | 1.9 |
| 70 | 15.95 | 22.4 | 0.620 | 0.5089 | 1.4 |
| 71 | 16.20 | 22.0 | 0.519 | 0.5119 | 0.9 |
| 72 | 16.81 | 21.2 | 0.992 | 0.4818 | 2.7 |

The heat capacity comes to 2.36 MJ/(m³ K), and the last column to 1.34 W/(m K). The mean mode moves at 0.75 km/s and has a width of 0.31 THz, against a mean spacing between branches of 17.73/72 = 0.25 THz. Weighted by the particle conductivity, the median speed is 2.49 km/s, the median lifetime 2.8 ps and the median mean free path 6.9 nm.

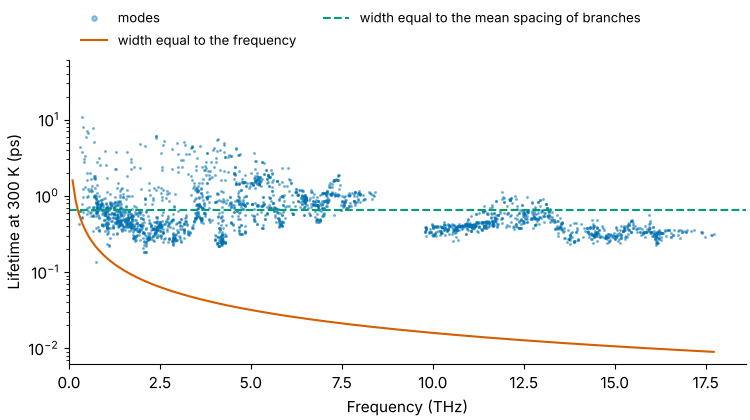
The lifetimes at 300 K of 2,500 modes of S179, picked at random from the mesh's distinct wave vectors. Modes below the dashed line overlap their neighbours, as do some above it where branches crowd. Below the solid line a mode would hardly oscillate, and 2 of those drawn lie there.

#### The conductivity

Conductivities are in W/(m K). x, y and z are the Cartesian axes in which the conventional cell's unit vectors are a = (0.000, 1.000, 0.000), b = (−1.000, 0.000, 0.000), c = (0.000, −0.002, 1.000).

| T (K) | xx | yy | zz | yz | xz | xy | Mean as particles | Mean between branches | Mean in total | Width ÷ frequency, capped at 100%, mean by heat capacity |
| --- | --- | --- | --- | --- | --- | --- | --- | --- | --- | --- |
| 50 | 8.133 | 7.567 | 0.749 | −0.041 | 0.003 | 0.000 | 5.349 | 0.134 | 5.483 | 2.9% |
| 100 | 6.481 | 5.869 | 0.420 | −0.019 | 0.003 | 0.000 | 3.948 | 0.309 | 4.256 | 4.5% |
| 150 | 4.623 | 4.271 | 0.350 | −0.011 | 0.002 | 0.000 | 2.705 | 0.376 | 3.081 | 5.9% |
| 200 | 3.582 | 3.374 | 0.333 | −0.007 | 0.001 | 0.000 | 2.024 | 0.405 | 2.430 | 7.3% |
| 300 | 2.531 | 2.440 | 0.337 | −0.003 | 0.001 | 0.000 | 1.343 | 0.427 | 1.769 | 10.1% |
| 400 | 2.005 | 1.958 | 0.348 | −0.002 | 0.001 | 0.000 | 1.005 | 0.432 | 1.437 | 13.0% |
| 500 | 1.688 | 1.661 | 0.357 | −0.001 | 0.001 | 0.000 | 0.804 | 0.432 | 1.235 | 15.9% |
| 600 | 1.474 | 1.459 | 0.363 | −0.001 | 0.000 | 0.000 | 0.669 | 0.429 | 1.099 | 18.8% |
| 750 | 1.257 | 1.252 | 0.368 | −0.001 | 0.000 | 0.000 | 0.535 | 0.424 | 0.959 | 23.1% |
| 900 | 1.111 | 1.110 | 0.369 | −0.001 | 0.000 | 0.000 | 0.446 | 0.417 | 0.863 | 27.2% |

At 300 K the principal values are 0.337, 2.44 and 2.53, and the terms between branches give 24% of the mean. From 300 to 600 K the mean goes as T to the power −0.69, where particles with a classical heat capacity would give −1. The value at 50 K hangs on few modes, and is the least sure.

With the heat capacity C, the mean conductivity gives the diffusivity κ/C, which sets how fast a change of temperature spreads, and the effusivity √(κC), which sets how much heat a surface takes up.

| T (K) | κ (W/(m K)) | C (MJ/(m³ K)) | Diffusivity (mm²/s) | Effusivity (W √s/(m² K)) |
| --- | --- | --- | --- | --- |
| 100 | 4.26 | 1.43 | 2.97 | 2470 |
| 300 | 1.77 | 2.36 | 0.748 | 2050 |
| 600 | 1.10 | 2.60 | 0.422 | 1690 |

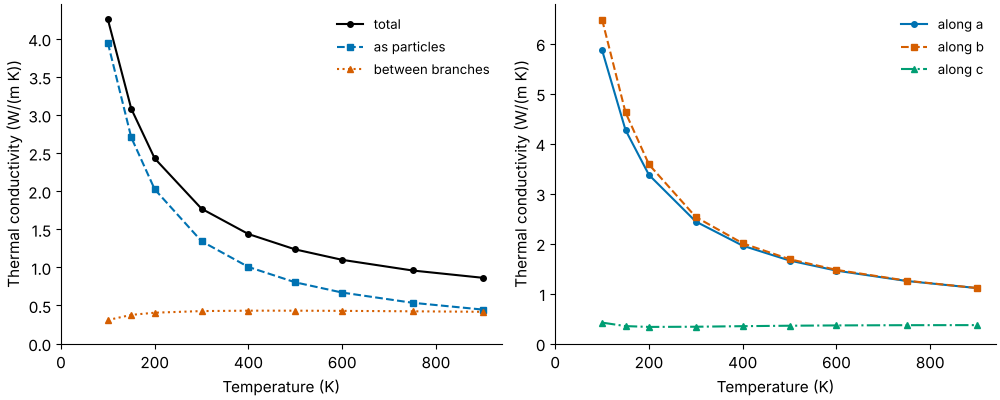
The lattice's thermal conductivity of S179, from the first run (on a mesh, with Lorentzian lines), as the mean over directions with its two parts (left), and in total along the conventional cell's axes (right).

#### Which phonons carry it

| Frequency (THz) | Particle conductivity at 300 K (mW/(m K)) |
| --- | --- |
| 0.00 to 0.89 | 42.8 |
| 0.89 to 1.77 | 62.2 |
| 1.77 to 2.66 | 174.9 |
| 2.66 to 3.54 | 361.7 |
| 3.54 to 4.43 | 219.0 |
| 4.43 to 5.32 | 180.5 |
| 5.32 to 6.20 | 111.5 |
| 6.20 to 7.09 | 40.9 |
| 7.09 to 7.98 | 43.6 |
| 7.98 to 8.86 | 5.9 |
| 8.86 to 9.75 | 0.0 |
| 9.75 to 10.63 | 14.6 |
| 10.63 to 11.52 | 15.4 |
| 11.52 to 12.41 | 27.8 |
| 12.41 to 13.29 | 20.4 |
| 13.29 to 14.18 | 11.5 |
| 14.18 to 15.07 | 2.5 |
| 15.07 to 15.95 | 3.7 |
| 15.95 to 16.84 | 2.4 |
| 16.84 to 17.72 | 1.5 |

| Mean free path up to (nm) | Share of the particle conductivity |
| --- | --- |
| 0.24 | 1.0% |
| 0.48 | 3.7% |
| 0.96 | 10.5% |
| 1.9 | 22.3% |
| 3.9 | 33.4% |
| 7.7 | 54.4% |
| 15 | 77.3% |
| 31 | 94.7% |

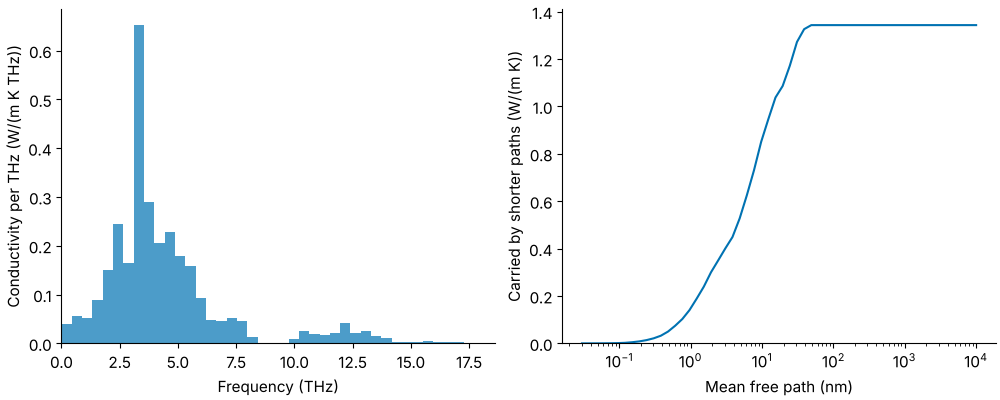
Which phonons of S179 carry the particle part of the conductivity at 300 K, by frequency (left) and accumulated over mean free path (right). Half of it comes from under 3.8 THz, and half from paths shorter than 6.9 nm.

Walls a distance L apart add a rate of about v/L to each mode. This is the mean conductivity with them, taking the terms between branches as unchanged, beside that of an isotopically pure crystal.

| T (K) | Large crystal | L = 10 nm | L = 30 nm | L = 100 nm | L = 1,000 nm | No isotopes |
| --- | --- | --- | --- | --- | --- | --- |
| 100 | 4.26 | 1.42 | 2.20 | 3.12 | 4.08 | 4.27 |
| 300 | 1.77 | 1.23 | 1.48 | 1.65 | 1.76 | 1.77 |
| 600 | 1.10 | 0.925 | 1.02 | 1.07 | 1.10 | 1.10 |

#### Convergence

At 300 K, as means over directions in W/(m K):

| Run | Wave vectors | Range of the constants (Å) | As particles | Between branches | Total |
| --- | --- | --- | --- | --- | --- |
| Main | 336 | 5.20 | 1.343 | 0.427 | 1.769 |
| Coarser mesh | 120 | 5.20 | 1.199 | 0.478 | 1.677 |
| Coarser mesh and shorter range | 120 | 4.26 | 1.156 | 0.475 | 1.631 |

The runs' differences give an error bar on the mean at 300 K. Where the finer mesh gives more, what a mesh misses is taken to go as its spacing.

| Source | Arithmetic | Change (W/(m K)) |
| --- | --- | --- |
| Mesh, carried on to an endless one | (1.769 − 1.677)/(∛(336/120) − 1) | 0.225 |
| Range of the constants | 1.631 − 1.677 | −0.046 |

The root of the sum of their squares is 0.230 W/(m K).

A finite mesh misses the longest sound waves, and relaxation times treat collisions that keep the crystal momentum as if they resisted the flow. Both tend to make the value too low, and leaving out four-phonon scattering and defects makes it too high.

### The polymorph's values

At 300 K the mean is 1.77 ± 0.23 W/(m K). That bar is the mean's alone, and covers the mesh and the range of the third-order constants, but those constants weren't tested against DFT for S179. It doesn't cover the harmonic supercell's size, four-phonon scattering, the shift of frequencies with temperature or defects, which may matter more.

At 300 K S179 conducts 2.44, 2.53 and 0.337 W/(m K) along its conventional axes a, b and c. Half of its particle part comes from mean free paths under 6.9 nm, and grains of 30 nm would bring the mean down to 1.48 W/(m K).

In S179 the modes' widths at 300 K average 10% of their frequencies, counting none as over 100%, and modes wider than their frequency hold 0.1% of the heat capacity. The theory takes the widths to be small, so the value is far rougher than its bar. This is the lattice's part alone. If it is a metal, as in the DFT that relaxed it, the electrons carry heat too and scatter the phonons, and both are left out. In S179 52% of the rms force at 600 K isn't harmonic, so its values at that temperature and above are rough. For Ag in S179 59% of the rms force isn't harmonic at 300 K, so that element's motion is rough from there. No separate long-range electric term is added to the phonons, so the splitting of longitudinal from transverse optical modes is missing at Γ and rough near it. The values are for a perfect crystal, and assume that the phase survives at each temperature.



Further known sources of error: the mesh of k-points or wave vectors.

## Powder patterns and thermal motion of polymorph S179

DFT here is VASP in r²SCAN+rVV10.

The phonons here are calculated in the learned interatomic potential that was used for the structure search.

A powder pattern is how a laboratory would recognise the phase. The lines' places follow from the cell by Bragg's law, λ = 2d sin θ, and their strengths from the structure factor F = Σ f·exp(−2π² g·U·g)·exp(2πi g·r), summed over the atoms. Here g is the reciprocal vector of length 1/d, r an atom's place, U its tensor of mean square displacements, and f its scattering strength. For X-rays f starts at the atomic number and falls with sin θ/λ, and for neutrons it's a fixed length, which doesn't grow with the atomic number. Both come from standard tables for neutral, natural atoms. The wavelength is set to λ = 1.5406 Å (copper Kα₁) throughout.

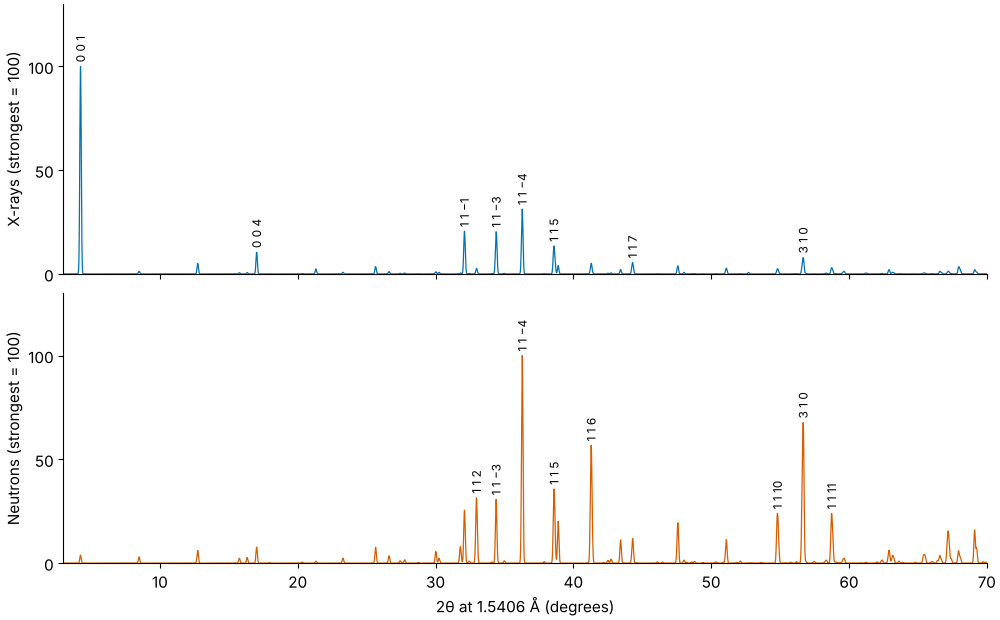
The calculated powder pattern of S179, for X-rays (top) and neutrons (bottom). Lines are given a full width of 0.12°, and some strong peaks are labelled, in the conventional cell of S179, by the reflection that adds the most at their top.

### Polymorph S179

DFT's static cell, in Pm, has a = 5.586, b = 3.228 and c = 20.685 Å, with α = 90.0°, β = 90.1° and γ = 90.0°. The thermal strain comes from the learned potential's phonons in twelve strained cells. To first order it is the elastic compliance times Σ E·γ/V, where E is a mode's energy with its zero-point part, γ its Grüneisen tensor and V the volume. At 300 K that gives 0.55%, 0.66% and 0.65% along a, b and c. The cell then has a = 5.617, b = 3.249 and c = 20.821 Å, with α = 90.0°, β = 89.9° and γ = 90.0°, which is 1.9% larger in volume. The fractional coordinates are left as DFT's.

#### Thermal motion

An atom of mass m has U = Σ E·e·e*/(m·ω²), averaged over the mesh's wave vectors and summed over the branches, where E is a mode's energy with its zero-point part and e the atom's part of its eigenvector. These come from the learned potential's harmonic phonons, on a mesh of 20×12×4. A finite mesh misses a little of the longest waves' motion. At 300 K the distinct sites have the following, in Å², with B = 8π²U for the mean.

| Element and Wyckoff letter | x | y | z | Least U | Middle | Greatest | Mean U | B |
| --- | --- | --- | --- | --- | --- | --- | --- | --- |
| O a | 0.6975 | 0.0011 | 0.9140 | 0.0055 | 0.0055 | 0.0070 | 0.0060 | 0.47 |
| O b | 0.8647 | 0.4995 | 0.0621 | 0.0056 | 0.0057 | 0.0071 | 0.0062 | 0.49 |
| O a | 0.0321 | 0.9990 | 0.1724 | 0.0059 | 0.0060 | 0.0067 | 0.0062 | 0.49 |
| O a | 0.0304 | 0.0018 | 0.8008 | 0.0058 | 0.0058 | 0.0072 | 0.0063 | 0.50 |
| O b | 0.1977 | 0.5012 | 0.9140 | 0.0055 | 0.0055 | 0.0070 | 0.0060 | 0.47 |
| O a | 0.3653 | 0.9995 | 0.0622 | 0.0056 | 0.0057 | 0.0071 | 0.0061 | 0.48 |
| O b | 0.5320 | 0.4990 | 0.1727 | 0.0060 | 0.0060 | 0.0073 | 0.0064 | 0.51 |
| O b | 0.5306 | 0.5018 | 0.8007 | 0.0058 | 0.0058 | 0.0072 | 0.0063 | 0.50 |
| Na a | 0.0316 | 0.0000 | 0.9924 | 0.0091 | 0.0104 | 0.0105 | 0.0100 | 0.79 |
| Na b | 0.1959 | 0.5029 | 0.7310 | 0.0114 | 0.0127 | 0.0128 | 0.0123 | 0.97 |
| Na b | 0.5316 | 0.5000 | 0.9925 | 0.0091 | 0.0104 | 0.0104 | 0.0099 | 0.79 |
| Na a | 0.6976 | 0.0025 | 0.7305 | 0.0118 | 0.0128 | 0.0128 | 0.0125 | 0.98 |
| Ag a | 0.7278 | 0.9999 | 0.3837 | 0.0149 | 0.0357 | 0.0453 | 0.0320 | 2.52 |
| Ag b | 0.1625 | 0.4999 | 0.3852 | 0.0124 | 0.0284 | 0.0459 | 0.0289 | 2.28 |
| Ag a | 0.0339 | 0.9998 | 0.4933 | 0.0113 | 0.0412 | 0.0503 | 0.0343 | 2.71 |
| Ag a | 0.0388 | 0.0002 | 0.2787 | 0.0078 | 0.0367 | 0.0421 | 0.0288 | 2.28 |
| In b | 0.8639 | 0.5014 | 0.8596 | 0.0036 | 0.0037 | 0.0066 | 0.0046 | 0.37 |
| In a | 0.6987 | 0.9992 | 0.1209 | 0.0038 | 0.0039 | 0.0075 | 0.0051 | 0.40 |
| In a | 0.3641 | 0.0014 | 0.8596 | 0.0036 | 0.0037 | 0.0066 | 0.0046 | 0.37 |
| In b | 0.1982 | 0.4992 | 0.1208 | 0.0038 | 0.0038 | 0.0072 | 0.0049 | 0.39 |
| Hg b | 0.5180 | 0.5001 | 0.4862 | 0.0176 | 0.0331 | 0.0422 | 0.0310 | 2.44 |
| Hg b | 0.8632 | 0.5008 | 0.6065 | 0.0215 | 0.0316 | 0.0319 | 0.0283 | 2.24 |
| Hg b | 0.5136 | 0.5001 | 0.2844 | 0.0119 | 0.0309 | 0.0375 | 0.0268 | 2.11 |
| Hg a | 0.3620 | 0.0019 | 0.6099 | 0.0177 | 0.0330 | 0.0360 | 0.0289 | 2.28 |

| T (K) | Mean U of O | Mean U of Na | Mean U of Ag | Mean U of In | Mean U of Hg |
| --- | --- | --- | --- | --- | --- |
| 0 | 0.0029 | 0.0039 | 0.0026 | 0.0011 | 0.0021 |
| 100 | 0.0035 | 0.0051 | 0.0107 | 0.0019 | 0.0098 |
| 200 | 0.0047 | 0.0079 | 0.0208 | 0.0033 | 0.0192 |
| 300 | 0.0062 | 0.0112 | 0.0310 | 0.0048 | 0.0287 |
| 400 | 0.0078 | 0.0146 | 0.0413 | 0.0063 | 0.0383 |
| 600 | 0.0112 | 0.0215 | 0.0618 | 0.0095 | 0.0574 |
| 900 | 0.0165 | 0.0320 | 0.0927 | 0.0141 | 0.0860 |

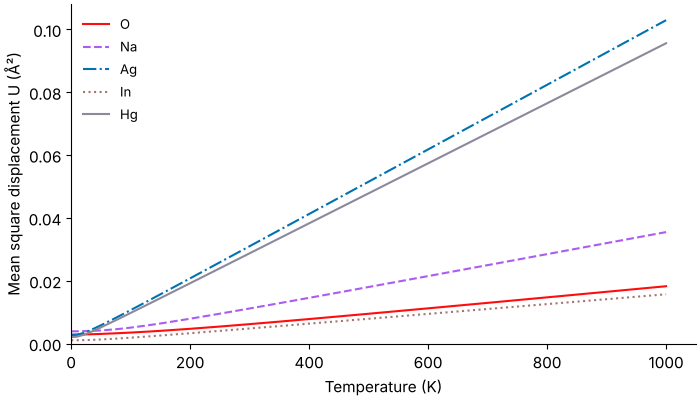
The harmonic mean square displacement along one direction in S179, averaged over directions and over each element's atoms. What remains at 0 K is zero-point motion.

#### The strongest X-ray line, worked through

For 0 0 1, d = 20.8206 Å, so 2θ = 4.24° and sin θ/λ = 0.0240 per Å. Each element's sum is over its atoms in the calculated cell of 24, and holds their phases and thermal factors.

| Element | f (electrons) | Sum, real part | Imaginary part |
| --- | --- | --- | --- |
| O | 7.95 | 5.125 | −0.399 |
| Na | 10.89 | 1.756 | −2.079 |
| Ag | 46.79 | −2.672 | 2.352 |
| In | 48.75 | 2.721 | −0.168 |
| Hg | 79.71 | −2.764 | −0.193 |

Adding f times each sum gives |F| = 164.4 electrons. The line's strength is |F|² times the number of equivalent reflections, 2, times the Lorentz and polarisation factor (1 + cos²2θ)/(sin²θ·cos θ) = 1458.2. Neutrons have the same form without the factor 1 + cos²2θ.

#### Lines

From 2θ = 3.1° to 70°, 114 distinct reflections reach 1% of the strongest for X-rays or for neutrons. Reflections that overlap are listed apart.

| h k l | d (Å) | 2θ (°) | Equivalents | X-ray F (electrons) | X-ray strength (strongest = 100) | Neutron F (fm) | Neutron strength (strongest = 100) |
| --- | --- | --- | --- | --- | --- | --- | --- |
| 0 0 1 | 20.8206 | 4.24 | 2 | 164.4 | 100.0 | 3.8 | 6.1 |
| 0 0 2 | 10.4103 | 8.49 | 2 | 36.9 | 1.2 | 6.8 | 4.8 |
| 0 0 3 | 6.9402 | 12.74 | 2 | 111.8 | 5.1 | 14.5 | 9.7 |
| 1 0 0 | 5.6174 | 15.76 | 2 | 47.7 | 0.6 | 11.2 | 3.8 |
| 1 0 1 | 5.4252 | 16.33 | 2 | 35.8 | 0.3 | 8.6 | 2.1 |
| 1 0 −1 | 5.4218 | 16.34 | 2 | 38.0 | 0.4 | 9.0 | 2.3 |
| 0 0 4 | 5.2052 | 17.02 | 2 | 216.0 | 10.5 | 21.7 | 12.3 |
| 0 0 5 | 4.1641 | 21.32 | 2 | 128.9 | 2.3 | 9.4 | 1.5 |
| 1 0 4 | 3.8204 | 23.26 | 2 | 56.5 | 0.4 | 11.4 | 1.8 |
| 1 0 −4 | 3.8157 | 23.29 | 2 | 61.1 | 0.4 | 12.3 | 2.1 |
| 0 0 6 | 3.4701 | 25.65 | 2 | 192.8 | 3.6 | 32.1 | 12.1 |
| 1 0 5 | 3.3472 | 26.61 | 2 | 76.4 | 0.5 | 15.3 | 2.5 |
| 1 0 −5 | 3.3432 | 26.64 | 2 | 87.9 | 0.7 | 17.2 | 3.2 |
| 0 1 0 | 3.2493 | 27.43 | 2 | 61.1 | 0.3 | 13.2 | 1.8 |
| 0 1 1 | 3.2107 | 27.76 | 4 | 52.6 | 0.4 | 11.2 | 2.5 |
| 0 0 7 | 2.9744 | 30.02 | 2 | 123.6 | 1.0 | 31.9 | 8.9 |
| 1 0 6 | 2.9539 | 30.23 | 2 | 77.8 | 0.4 | 14.9 | 1.9 |
| 1 0 −6 | 2.9506 | 30.27 | 2 | 81.0 | 0.4 | 15.4 | 2.0 |
| 1 1 0 | 2.8127 | 31.79 | 4 | 46.2 | 0.3 | 24.1 | 9.0 |
| 2 0 0 | 2.8087 | 31.84 | 2 | 67.2 | 0.3 | 24.9 | 4.8 |
| 1 1 1 | 2.7878 | 32.08 | 4 | 145.9 | 2.5 | 19.8 | 6.1 |
| 1 1 −1 | 2.7869 | 32.09 | 4 | 324.0 | 12.5 | 38.7 | 22.9 |
| 2 0 1 | 2.7839 | 32.13 | 2 | 318.6 | 6.0 | 40.0 | 12.2 |
| 2 0 −1 | 2.7830 | 32.14 | 2 | 121.4 | 0.9 | 15.8 | 1.9 |
| 0 1 4 | 2.7571 | 32.45 | 4 | 43.6 | 0.2 | 10.1 | 1.5 |
| 1 1 2 | 2.7161 | 32.95 | 4 | 80.3 | 0.7 | 43.2 | 27.3 |
| 1 1 −2 | 2.7145 | 32.97 | 4 | 103.5 | 1.2 | 28.1 | 11.5 |
| 2 0 2 | 2.7126 | 32.99 | 2 | 105.0 | 0.6 | 27.4 | 5.5 |
| 2 0 −2 | 2.7109 | 33.02 | 2 | 79.8 | 0.4 | 40.8 | 12.1 |
| 1 1 3 | 2.6078 | 34.36 | 4 | 192.8 | 3.8 | 5.6 | 0.4 |
| 1 1 −3 | 2.6057 | 34.39 | 4 | 261.0 | 7.0 | 46.4 | 29.0 |
| 2 0 3 | 2.6047 | 34.40 | 2 | 261.1 | 3.5 | 46.7 | 14.7 |
| 0 0 8 | 2.6026 | 34.43 | 2 | 365.1 | 6.8 | 30.4 | 6.2 |
| 2 0 −3 | 2.6024 | 34.43 | 2 | 197.9 | 2.0 | 4.6 | 0.1 |
| 0 1 5 | 2.5624 | 34.99 | 4 | 51.8 | 0.3 | 11.7 | 1.8 |
| 1 1 4 | 2.4757 | 36.26 | 4 | 239.4 | 5.2 | 25.7 | 8.1 |
| 1 1 −4 | 2.4733 | 36.29 | 4 | 433.4 | 17.1 | 90.4 | 100.0 |
| 2 0 4 | 2.4731 | 36.30 | 2 | 431.9 | 8.5 | 90.5 | 50.1 |
| 2 0 −4 | 2.4705 | 36.34 | 2 | 225.5 | 2.3 | 22.7 | 3.1 |
| 0 1 6 | 2.3725 | 37.89 | 4 | 47.2 | 0.2 | 10.2 | 1.2 |
| 1 1 5 | 2.3320 | 38.58 | 4 | 381.8 | 11.6 | 52.0 | 29.6 |
| 2 0 5 | 2.3299 | 38.61 | 2 | 33.7 | 0.0 | 38.8 | 8.2 |
| 1 1 −5 | 2.3295 | 38.62 | 4 | 45.6 | 0.2 | 38.4 | 16.1 |
| 2 0 −5 | 2.3272 | 38.66 | 2 | 374.0 | 5.5 | 50.4 | 13.8 |
| 0 0 9 | 2.3134 | 38.90 | 2 | 322.0 | 4.0 | 76.9 | 31.9 |
| 1 1 6 | 2.1863 | 41.26 | 4 | 172.4 | 2.0 | 65.9 | 42.1 |
| 2 0 6 | 2.1845 | 41.30 | 2 | 161.6 | 0.9 | 53.3 | 13.7 |
| 1 1 −6 | 2.1838 | 41.31 | 4 | 175.6 | 2.1 | 56.5 | 30.9 |
| 2 0 −6 | 2.1819 | 41.35 | 2 | 175.8 | 1.1 | 67.6 | 22.1 |
| 2 1 0 | 2.1249 | 42.51 | 4 | 72.4 | 0.3 | 15.3 | 2.1 |
| 2 1 1 | 2.1142 | 42.73 | 4 | 60.1 | 0.2 | 12.5 | 1.4 |
| 2 1 −1 | 2.1136 | 42.75 | 4 | 65.4 | 0.3 | 13.6 | 1.7 |
| 0 0 10 | 2.0821 | 43.43 | 2 | 253.3 | 2.0 | 61.5 | 16.8 |
| 1 1 7 | 2.0448 | 44.26 | 4 | 217.0 | 2.7 | 21.6 | 4.0 |
| 2 0 7 | 2.0434 | 44.29 | 2 | 177.4 | 0.9 | 34.5 | 5.1 |
| 1 1 −7 | 2.0425 | 44.31 | 4 | 172.7 | 1.7 | 33.6 | 9.6 |
| 2 0 −7 | 2.0408 | 44.35 | 2 | 222.5 | 1.4 | 23.0 | 2.3 |
| 1 1 8 | 1.9114 | 47.53 | 4 | 115.9 | 0.7 | 23.8 | 4.3 |
| 2 0 8 | 1.9102 | 47.56 | 2 | 206.8 | 1.1 | 48.2 | 8.8 |
| 1 1 −8 | 1.9092 | 47.59 | 4 | 213.4 | 2.3 | 49.5 | 18.6 |
| 2 0 −8 | 1.9078 | 47.63 | 2 | 121.2 | 0.4 | 24.6 | 2.3 |
| 1 1 9 | 1.7877 | 51.05 | 4 | 63.7 | 0.2 | 17.4 | 2.0 |
| 2 0 9 | 1.7868 | 51.08 | 2 | 210.8 | 0.9 | 41.7 | 5.9 |
| 1 1 −9 | 1.7857 | 51.11 | 4 | 202.8 | 1.7 | 39.7 | 10.6 |
| 2 0 −9 | 1.7846 | 51.14 | 2 | 83.8 | 0.1 | 20.9 | 1.5 |
| 0 1 10 | 1.7535 | 52.12 | 4 | 67.8 | 0.2 | 15.5 | 1.6 |
| 1 1 10 | 1.6744 | 54.78 | 4 | 199.2 | 1.4 | 64.6 | 25.0 |
| 2 0 10 | 1.6736 | 54.81 | 2 | 153.0 | 0.4 | 40.3 | 4.9 |
| 1 1 −10 | 1.6725 | 54.85 | 4 | 144.5 | 0.7 | 38.5 | 8.9 |
| 2 0 −10 | 1.6716 | 54.88 | 2 | 197.9 | 0.7 | 64.8 | 12.6 |
| 0 1 11 | 1.6360 | 56.18 | 4 | 63.1 | 0.1 | 14.2 | 1.2 |
| 0 2 0 | 1.6246 | 56.61 | 2 | 469.3 | 3.7 | 131.2 | 49.0 |
| 3 1 0 | 1.6224 | 56.69 | 4 | 450.3 | 6.7 | 127.5 | 92.3 |
| 3 1 3 | 1.5803 | 58.35 | 4 | 86.1 | 0.2 | 15.4 | 1.3 |
| 1 1 11 | 1.5712 | 58.72 | 4 | 252.5 | 2.0 | 72.1 | 28.0 |
| 2 0 11 | 1.5705 | 58.74 | 2 | 161.6 | 0.4 | 36.2 | 3.5 |
| 1 1 −11 | 1.5695 | 58.79 | 4 | 173.2 | 0.9 | 38.8 | 8.1 |
| 2 0 −11 | 1.5687 | 58.82 | 2 | 229.0 | 0.8 | 67.0 | 12.0 |
| 0 2 4 | 1.5511 | 59.55 | 4 | 144.6 | 0.6 | 19.0 | 1.9 |
| 3 1 4 | 1.5495 | 59.62 | 4 | 132.5 | 0.5 | 16.0 | 1.3 |
| 3 1 −4 | 1.5483 | 59.67 | 4 | 155.5 | 0.7 | 21.9 | 2.5 |
| 0 0 14 | 1.4872 | 62.39 | 2 | 102.0 | 0.1 | 20.6 | 1.0 |
| 2 1 −10 | 1.4862 | 62.44 | 4 | 64.2 | 0.1 | 14.9 | 1.1 |
| 1 1 12 | 1.4775 | 62.85 | 4 | 79.9 | 0.2 | 19.3 | 1.8 |
| 2 0 12 | 1.4769 | 62.87 | 2 | 226.9 | 0.7 | 34.1 | 2.8 |
| 1 1 −12 | 1.4759 | 62.92 | 4 | 235.4 | 1.5 | 35.8 | 6.2 |
| 2 0 −12 | 1.4753 | 62.95 | 2 | 83.0 | 0.1 | 21.1 | 1.1 |
| 0 2 6 | 1.4717 | 63.12 | 4 | 122.3 | 0.4 | 25.2 | 3.1 |
| 3 1 6 | 1.4705 | 63.18 | 4 | 128.4 | 0.4 | 26.9 | 3.5 |
| 3 1 −6 | 1.4689 | 63.26 | 4 | 121.3 | 0.4 | 23.9 | 2.8 |
| 0 2 7 | 1.4262 | 65.38 | 4 | 92.2 | 0.2 | 26.9 | 3.3 |
| 3 1 7 | 1.4251 | 65.44 | 4 | 103.4 | 0.3 | 27.1 | 3.4 |
| 3 1 −7 | 1.4235 | 65.52 | 4 | 93.6 | 0.2 | 29.3 | 3.9 |
| 2 1 11 | 1.4143 | 66.00 | 4 | 66.5 | 0.1 | 15.3 | 1.1 |
| 2 2 0 | 1.4063 | 66.42 | 4 | 42.0 | 0.0 | 20.4 | 1.9 |
| 2 2 1 | 1.4033 | 66.59 | 4 | 215.3 | 1.1 | 31.8 | 4.5 |
| 4 0 −1 | 1.4011 | 66.71 | 2 | 218.0 | 0.6 | 29.8 | 2.0 |
| 2 2 2 | 1.3939 | 67.09 | 4 | 63.4 | 0.1 | 20.6 | 1.9 |
| 2 2 −2 | 1.3935 | 67.12 | 4 | 48.6 | 0.1 | 34.3 | 5.2 |
| 1 1 13 | 1.3925 | 67.17 | 4 | 178.3 | 0.7 | 50.7 | 11.4 |
| 2 0 13 | 1.3920 | 67.20 | 2 | 122.8 | 0.2 | 36.7 | 3.0 |
| 4 0 2 | 1.3920 | 67.20 | 2 | 41.1 | 0.0 | 35.5 | 2.8 |
| 4 0 −2 | 1.3915 | 67.22 | 2 | 62.9 | 0.0 | 21.3 | 1.0 |
| 1 1 −13 | 1.3911 | 67.25 | 4 | 128.4 | 0.4 | 36.4 | 5.9 |
| 2 0 −13 | 1.3905 | 67.28 | 2 | 172.7 | 0.3 | 49.6 | 5.4 |
| 0 0 15 | 1.3880 | 67.42 | 2 | 139.2 | 0.2 | 38.9 | 3.3 |
| 2 2 3 | 1.3786 | 67.94 | 4 | 163.5 | 0.6 | 37.3 | 6.0 |
| 0 2 8 | 1.3785 | 67.94 | 4 | 246.6 | 1.4 | 22.1 | 2.1 |
| 3 1 8 | 1.3776 | 67.99 | 4 | 242.4 | 1.3 | 20.0 | 1.7 |
| 4 0 −3 | 1.3761 | 68.08 | 2 | 144.6 | 0.2 | 33.2 | 2.4 |
| 3 1 −8 | 1.3759 | 68.09 | 4 | 232.4 | 1.2 | 19.1 | 1.6 |
| 2 2 4 | 1.3581 | 69.11 | 4 | 276.1 | 1.6 | 75.7 | 24.4 |
| 2 2 −4 | 1.3573 | 69.16 | 4 | 144.0 | 0.4 | 15.6 | 1.0 |
| 4 0 −4 | 1.3554 | 69.26 | 2 | 255.5 | 0.7 | 70.6 | 10.6 |

### Limits

As a test, six supercells were drawn from the harmonic phonons' own distribution of displacements, with zero-point motion. This is the rms force that the harmonic constants miss in them, as a share of the whole, at the first of 100, 300 and 600 K where it passes 40%. The test's supercell is smaller than the phonons', and has harmonic constants of its own. A large share need not shift an element's mean frequency much.

| T (K) | All atoms of S179 | O | Na | Ag | In | Hg |
| --- | --- | --- | --- | --- | --- | --- |
| 300 | 32% | 23% | 29% | 59% | 23% | 51% |
| 600 | 52% | 32% | 36% | 77% | 31% | 77% |

Texture, absorption, anomalous scattering and diffuse scattering are left out. Neutrons are strongly absorbed by natural Hg and In, and that absorption is left out. In S179 52% of the rms force at 600 K isn't harmonic, so its values at that temperature and above are rough. For Ag in S179 59% of the rms force isn't harmonic at 300 K, so that element's motion is rough from there. No separate long-range electric term is added to the phonons, so the splitting of longitudinal from transverse optical modes is missing at Γ and rough near it.

## Local structure and the atoms' vibrations of polymorph S179

The phonons here are calculated in the learned interatomic potential that was used for the structure search.

Total scattering and X-ray absorption fine structure see distances between atoms, blurred by vibration. Neighbours tend to move together, so the blur is less than their separate motions would give. For two atoms joined by the unit vector d, the mean square relative displacement is σ² = d·U₁·d + d·U₂·d − 2⟨(d·u₁)(d·u₂)⟩, where U is an atom's own mean square displacement and the last term is summed over all the phonons with their phases.

### Polymorph S179

The phonons are the learned potential's, from a supercell of 2688 atoms and a mesh of 20×12×4 wave vectors. Distances are those of its static structure, with no thermal expansion.

#### Near contacts

Each row is a set of contacts that symmetry makes equal, in the first shell of its two elements. Two elements are listed if their shortest distance is within 1.25 times the larger of their nearest-neighbour distances. A shell ends at the widest gap in their distances that begins within 1.35 times the shortest. σ² is in Å². The last column is the share of the two atoms' separate motion at 300 K that their moving together removes.

| Pair | Length (Å) | In the primitive cell | σ² at 20 K | σ² at 100 K | σ² at 200 K | σ² at 300 K | σ² at 450 K | σ² at 600 K | Correlation |
| --- | --- | --- | --- | --- | --- | --- | --- | --- | --- |
| Na–O | 2.356 | 1 | 0.0058 | 0.0063 | 0.0082 | 0.0107 | 0.0150 | 0.0195 | 33% |
| Na–O | 2.358 | 2 | 0.0062 | 0.0069 | 0.0092 | 0.0123 | 0.0173 | 0.0225 | 34% |
| Na–O | 2.359 | 2 | 0.0059 | 0.0064 | 0.0083 | 0.0109 | 0.0152 | 0.0198 | 33% |
| Na–O | 2.360 | 2 | 0.0059 | 0.0064 | 0.0083 | 0.0109 | 0.0152 | 0.0197 | 32% |
| Na–O | 2.361 | 1 | 0.0062 | 0.0069 | 0.0093 | 0.0125 | 0.0176 | 0.0229 | 33% |
| Na–O | 2.365 | 1 | 0.0062 | 0.0070 | 0.0094 | 0.0125 | 0.0177 | 0.0230 | 33% |
| Na–O | 2.365 | 1 | 0.0059 | 0.0064 | 0.0084 | 0.0110 | 0.0155 | 0.0201 | 32% |
| Na–O | 2.367 | 2 | 0.0063 | 0.0070 | 0.0095 | 0.0127 | 0.0179 | 0.0233 | 33% |
| Na–O | 2.480 | 2 | 0.0063 | 0.0070 | 0.0095 | 0.0128 | 0.0180 | 0.0235 | 20% |
| Na–O | 2.481 | 1 | 0.0063 | 0.0071 | 0.0096 | 0.0128 | 0.0182 | 0.0237 | 20% |
| Na–O | 2.481 | 2 | 0.0063 | 0.0070 | 0.0096 | 0.0128 | 0.0181 | 0.0235 | 20% |
| Na–O | 2.481 | 1 | 0.0063 | 0.0070 | 0.0095 | 0.0128 | 0.0180 | 0.0235 | 20% |
| Ag–O | 2.190 | 1 | 0.0029 | 0.0031 | 0.0039 | 0.0048 | 0.0065 | 0.0084 | 67% |
| In–O | 2.131 | 1 | 0.0027 | 0.0028 | 0.0031 | 0.0037 | 0.0048 | 0.0061 | 66% |
| In–O | 2.132 | 2 | 0.0027 | 0.0028 | 0.0031 | 0.0037 | 0.0048 | 0.0060 | 66% |
| In–O | 2.143 | 2 | 0.0028 | 0.0029 | 0.0032 | 0.0039 | 0.0051 | 0.0065 | 65% |
| In–O | 2.145 | 1 | 0.0028 | 0.0029 | 0.0033 | 0.0039 | 0.0051 | 0.0065 | 65% |
| In–O | 2.162 | 2 | 0.0029 | 0.0030 | 0.0034 | 0.0041 | 0.0055 | 0.0069 | 60% |
| In–O | 2.162 | 1 | 0.0029 | 0.0030 | 0.0034 | 0.0041 | 0.0055 | 0.0069 | 60% |
| In–O | 2.162 | 2 | 0.0029 | 0.0030 | 0.0034 | 0.0041 | 0.0055 | 0.0069 | 60% |
| In–O | 2.163 | 1 | 0.0029 | 0.0030 | 0.0034 | 0.0041 | 0.0055 | 0.0069 | 60% |
| In–O | 2.206 | 1 | 0.0032 | 0.0033 | 0.0040 | 0.0050 | 0.0067 | 0.0086 | 55% |
| In–O | 2.207 | 2 | 0.0032 | 0.0033 | 0.0040 | 0.0050 | 0.0068 | 0.0087 | 55% |
| In–O | 2.208 | 2 | 0.0032 | 0.0033 | 0.0040 | 0.0050 | 0.0068 | 0.0086 | 54% |
| In–O | 2.210 | 1 | 0.0032 | 0.0034 | 0.0040 | 0.0051 | 0.0069 | 0.0088 | 54% |
| In–O | 2.210 | 2 | 0.0032 | 0.0033 | 0.0040 | 0.0050 | 0.0067 | 0.0086 | 54% |
| In–O | 2.211 | 1 | 0.0032 | 0.0033 | 0.0040 | 0.0050 | 0.0068 | 0.0087 | 54% |
| In–O | 2.211 | 2 | 0.0032 | 0.0034 | 0.0040 | 0.0050 | 0.0068 | 0.0087 | 54% |
| In–O | 2.212 | 1 | 0.0032 | 0.0034 | 0.0040 | 0.0050 | 0.0068 | 0.0087 | 53% |
| Hg–O | 2.278 | 1 | 0.0032 | 0.0041 | 0.0058 | 0.0077 | 0.0109 | 0.0142 | 60% |
| Ag–Hg | 2.845 | 2 | 0.0026 | 0.0052 | 0.0097 | 0.0143 | 0.0212 | 0.0282 | 71% |
| Ag–Hg | 2.847 | 1 | 0.0026 | 0.0051 | 0.0094 | 0.0138 | 0.0206 | 0.0273 | 74% |
| Ag–Hg | 2.856 | 1 | 0.0025 | 0.0047 | 0.0086 | 0.0126 | 0.0188 | 0.0250 | 79% |
| Ag–Hg | 2.889 | 2 | 0.0027 | 0.0054 | 0.0100 | 0.0147 | 0.0219 | 0.0291 | 71% |
| Ag–Hg | 2.980 | 2 | 0.0032 | 0.0072 | 0.0135 | 0.0200 | 0.0299 | 0.0398 | 60% |
| Ag–Hg | 2.985 | 1 | 0.0032 | 0.0073 | 0.0137 | 0.0204 | 0.0304 | 0.0405 | 57% |
| Ag–Hg | 3.120 | 2 | 0.0052 | 0.0153 | 0.0298 | 0.0444 | 0.0665 | 0.0886 | 42% |
| Ag–Hg | 3.141 | 2 | 0.0055 | 0.0168 | 0.0327 | 0.0488 | 0.0730 | 0.0973 | 44% |
| Ag–Hg | 3.272 | 2 | 0.0073 | 0.0255 | 0.0502 | 0.0750 | 0.1123 | 0.1497 | 15% |
| Ag–Hg | 3.290 | 2 | 0.0069 | 0.0233 | 0.0457 | 0.0684 | 0.1024 | 0.1364 | 11% |

Where a shell is narrow, a measurement sees its thermal σ² and the static variance of its lengths added together. By kind, and split at any gap of over 0.2 Å, these are:

| Pair | Contacts in the primitive cell | Mean length (Å) | Static variance (Å²) | Thermal σ² at 20 K (Å²) | At 300 K | Range of lengths (Å) | Range of σ² at 300 K |
| --- | --- | --- | --- | --- | --- | --- | --- |
| Na–O | 18 | 2.401 | 0.0032 | 0.0061 | 0.0120 | 2.356 to 2.481 | 0.0107 to 0.0128 |
| Ag–O | 1 | 2.190 | 0.0000 | 0.0029 | 0.0048 | 2.190 to 2.190 | 0.0048 to 0.0048 |
| In–O | 24 | 2.180 | 0.0010 | 0.0030 | 0.0045 | 2.131 to 2.212 | 0.0037 to 0.0051 |
| Hg–O | 1 | 2.278 | 0.0000 | 0.0032 | 0.0077 | 2.278 to 2.278 | 0.0077 to 0.0077 |
| Ag–Hg | 17 | 3.045 | 0.0276 | 0.0044 | 0.0364 | 2.845 to 3.290 | 0.0126 to 0.0750 |

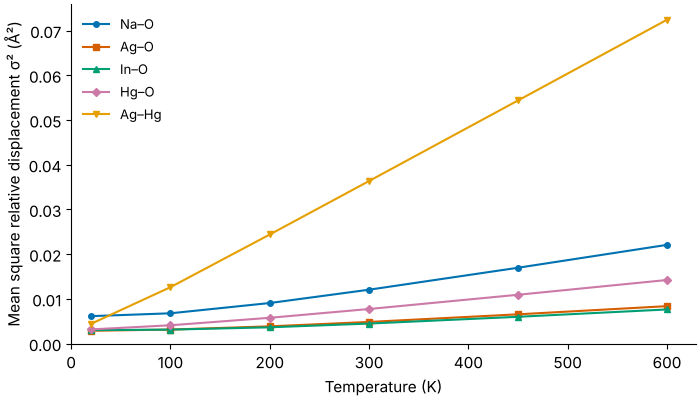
The mean σ² of each kind of near contact in S179. A stiff bond has a small value that rises slowly.

#### Pair distribution

Every pair within 13.5 Å adds a Gaussian of variance σ² at its distance. With ρᵢⱼ(r) the pairs of two elements per Å and per atom, each counted from both of its atoms, ρ the atoms per Å³ and w an element's weight, G(r) = Σ wᵢ·wⱼ·ρᵢⱼ(r)/(⟨w⟩²·r) − 4πr·ρ. Here ρ = 1/15.354. For X-rays w is taken as the atomic number, and for neutrons it is the natural element's scattering length in pymatgen's table. At 300 K, in 1/Å²:

| r (Å) | X-rays | neutrons |
| --- | --- | --- |
| 1.20 | −0.98 | −0.98 |
| 1.30 | −1.06 | −1.06 |
| 1.40 | −1.15 | −1.15 |
| 1.50 | −1.23 | −1.23 |
| 1.60 | −1.31 | −1.31 |
| 1.70 | −1.39 | −1.39 |
| 1.80 | −1.47 | −1.47 |
| 1.90 | −1.55 | −1.55 |
| 2.00 | −1.55 | −1.49 |
| 2.10 | −0.63 | 0.24 |
| 2.20 | −0.04 | 1.63 |
| 2.30 | −1.22 | 0.04 |
| 2.40 | −1.74 | −0.74 |
| 2.50 | −1.85 | −1.28 |
| 2.60 | −1.52 | −1.56 |
| 2.70 | −0.10 | −1.00 |
| 2.80 | 2.15 | 0.45 |
| 2.90 | 3.52 | 2.20 |
| 3.00 | 3.74 | 2.87 |
| 3.10 | 4.88 | 3.69 |
| 3.20 | 7.90 | 5.20 |
| 3.30 | 3.61 | 2.56 |
| 3.40 | 0.47 | −0.25 |
| 3.50 | −1.08 | −1.44 |
| 3.60 | −1.66 | −1.62 |
| 3.70 | −1.45 | −1.38 |
| 3.80 | −0.80 | −0.43 |
| 3.90 | −0.71 | 0.15 |
| 4.00 | −1.39 | −0.70 |
| 4.10 | −1.58 | −1.38 |
| 4.20 | −1.33 | −1.40 |
| 4.30 | −1.10 | −0.81 |
| 4.40 | −1.09 | −0.70 |
| 4.50 | −1.27 | −1.32 |
| 4.60 | −1.62 | −1.79 |
| 4.70 | −2.03 | −2.01 |
| 4.80 | −1.98 | −1.64 |
| 4.90 | −1.11 | −0.37 |
| 5.00 | 0.43 | 1.57 |
| 5.10 | 1.00 | 1.48 |
| 5.20 | 1.47 | 0.86 |
| 5.30 | 2.56 | 1.81 |
| 5.40 | 3.37 | 3.04 |
| 5.50 | 4.52 | 3.28 |
| 5.60 | 3.66 | 2.22 |
| 5.70 | 1.41 | 0.70 |
| 5.80 | 0.21 | −0.37 |
| 5.90 | −0.68 | −1.47 |
| 6.00 | −0.97 | −2.15 |
| 6.10 | −0.85 | −2.26 |
| 6.20 | −0.65 | −1.98 |
| 6.30 | −0.09 | −1.11 |
| 6.40 | 0.88 | −0.07 |
| 6.50 | −0.14 | −0.12 |
| 6.60 | −0.55 | 0.06 |
| 6.70 | −0.11 | 1.24 |
| 6.80 | 0.22 | 1.73 |
| 6.90 | −0.03 | 0.83 |
| 7.00 | −0.17 | 0.49 |
| 7.10 | −0.40 | 0.05 |
| 7.20 | −0.44 | −0.33 |
| 7.30 | −0.28 | −0.17 |
| 7.40 | −0.56 | −0.28 |
| 7.50 | −0.66 | −0.66 |
| 7.60 | −0.39 | −1.00 |
| 7.70 | −0.06 | −0.86 |
| 7.80 | −0.12 | −1.01 |
| 7.90 | −0.45 | −1.33 |
| 8.00 | −0.36 | −0.89 |

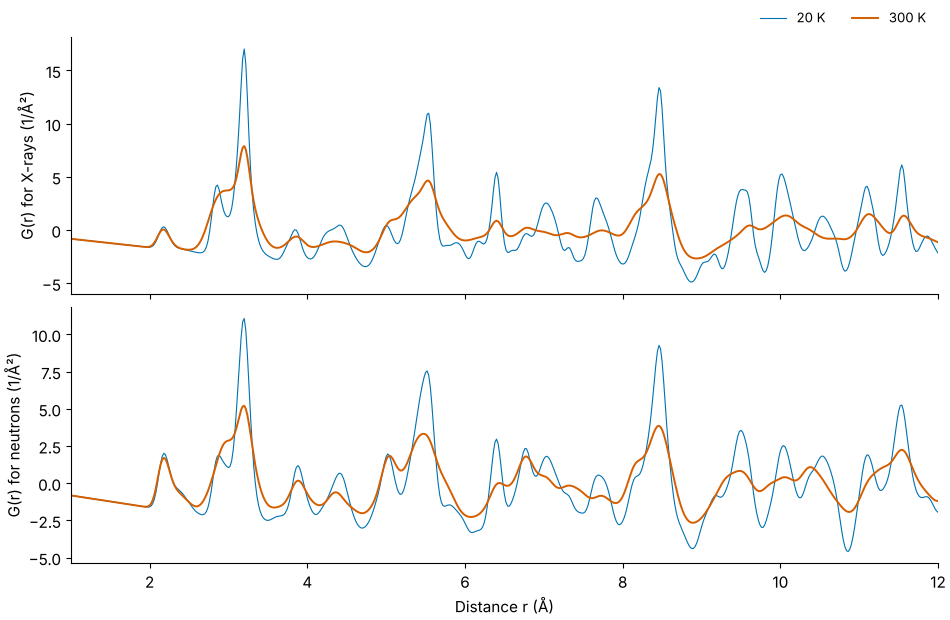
The reduced pair distribution function of S179 at 20 and 300 K, weighted for X-rays and for neutrons. The peaks' widths come from harmonic vibration alone, with no instrument's blur.

#### Kinetic energies and isotopes

An atom's kinetic energy K is half of its share of every mode's energy, and its mean force constant is its mass times its mean square angular frequency. K exceeds the classical 3kT/2 by an amount that, when hot, goes as the force constant over the mass, so among one element's sites the stiffest draws the heavy isotopes most. Modes too soft to count elsewhere are given their classical energy here. For a nominal isotope one unit heavier than the element's mean mass m, whether or not it has one, ln β = (K/kT − 3/2)/(m + 1), to first order in the mass. For the first site below at 300 K that is (51.702/25.852 − 1.5)/(16.00 + 1) = 29.41×10⁻³. Between two phases at equilibrium the difference of their 1000 ln β is the vibrational part of the fractionation, per thousand. In the heaviest elements the nucleus's size matters more.

| Element | Atoms | Nearest neighbour (Å) | K at 20 K (meV) | K at 300 K | K at 600 K | Force constant (N/m) | 1000 ln β at 300 K | At 600 K |
| --- | --- | --- | --- | --- | --- | --- | --- | --- |
| O | 1 | 2.162 | 39.280 | 51.702 | 84.387 | 177 | 29.41 | 7.77 |
| O | 1 | 2.207 | 37.830 | 50.797 | 83.888 | 164 | 27.35 | 7.20 |
| O | 1 | 2.131 | 42.233 | 53.577 | 85.435 | 204 | 33.67 | 8.96 |
| O | 1 | 2.210 | 37.212 | 50.430 | 83.682 | 158 | 26.51 | 6.97 |
| O | 1 | 2.162 | 39.239 | 51.677 | 84.374 | 176 | 29.35 | 7.76 |
| O | 1 | 2.206 | 37.751 | 50.758 | 83.867 | 163 | 27.26 | 7.18 |
| O | 1 | 2.143 | 40.303 | 52.322 | 84.730 | 186 | 30.82 | 8.16 |
| O | 1 | 2.211 | 37.154 | 50.396 | 83.664 | 158 | 26.44 | 6.95 |
| Na | 1 | 2.359 | 19.746 | 42.243 | 79.318 | 65 | 5.59 | 1.42 |
| Na | 1 | 2.358 | 18.098 | 41.696 | 79.036 | 54 | 4.70 | 1.19 |
| Na | 1 | 2.356 | 19.803 | 42.263 | 79.329 | 65 | 5.62 | 1.43 |
| Na | 1 | 2.365 | 17.841 | 41.613 | 78.993 | 53 | 4.57 | 1.16 |
| Ag | 1 | 2.782 | 8.646 | 39.515 | 77.926 | 63 | 0.26 | 0.07 |
| Ag | 1 | 2.814 | 8.841 | 39.548 | 77.943 | 66 | 0.27 | 0.07 |
| Ag | 1 | 2.836 | 7.327 | 39.310 | 77.823 | 46 | 0.19 | 0.05 |
| Ag | 1 | 2.190 | 8.194 | 39.577 | 77.962 | 70 | 0.28 | 0.07 |
| In | 1 | 2.162 | 16.877 | 41.820 | 79.121 | 288 | 1.02 | 0.26 |
| In | 1 | 2.131 | 16.951 | 41.866 | 79.145 | 292 | 1.03 | 0.27 |
| In | 1 | 2.162 | 16.867 | 41.817 | 79.119 | 287 | 1.01 | 0.26 |
| In | 1 | 2.132 | 16.974 | 41.887 | 79.157 | 294 | 1.04 | 0.27 |
| Hg | 1 | 2.856 | 5.637 | 39.076 | 77.705 | 47 | 0.06 | 0.01 |
| Hg | 1 | 2.980 | 4.956 | 38.989 | 77.662 | 34 | 0.04 | 0.01 |
| Hg | 1 | 2.278 | 6.183 | 39.188 | 77.763 | 66 | 0.08 | 0.02 |
| Hg | 1 | 2.985 | 4.874 | 38.982 | 77.658 | 32 | 0.04 | 0.01 |

### Limits

As a test, six supercells were drawn from the harmonic phonons' own distribution of displacements, with zero-point motion. This is the rms force that the harmonic constants miss in them, as a share of the whole, at the first of 100, 300 and 600 K where it passes 40%. The test's supercell is smaller than the phonons', and has harmonic constants of its own. A large share need not shift an element's mean frequency much.

| T (K) | All atoms of S179 | O | Na | Ag | In | Hg |
| --- | --- | --- | --- | --- | --- | --- |
| 300 | 32% | 23% | 29% | 59% | 23% | 51% |
| 600 | 52% | 32% | 36% | 77% | 31% | 77% |

The motion is harmonic, so the peaks are symmetric. These values have no error bar of their own. In S179 52% of the rms force at 600 K isn't harmonic, so its values at that temperature and above are rough. For Ag in S179 59% of the rms force isn't harmonic at 300 K, so that element's motion is rough from there. No separate long-range electric term is added to the phonons, so the splitting of longitudinal from transverse optical modes is missing at Γ and rough near it. Neutrons are strongly absorbed by natural Hg and In, and that absorption is left out.

## Optical properties of NaInAgHgO2 in polymorph S179

It is one ordered structure, in space group Pm.

#### Set-up

The cell has 24 atoms, and these vectors in Å, which fix the axes x, y and z and all fractional coordinates: a₁ = (3.2279, 0.0001, 0.0004); a₂ = (-0.0004, 5.5864, 0.0031); a₃ = (-0.0156, -0.0334, 20.6854). The ground state is that of r²SCAN+rVV10 in VASP, at 600 eV on a 10×6×2 mesh, with 284 valence electrons.

```
       N       E                     dE             d eps       ncg     rms          rms(c)
DAV:   1    -0.451916535227E+03   -0.45192E+03   -0.89900E+00 38416   0.576E+01    0.149E+01
DAV:   2    -0.448841095564E+03    0.30754E+01   -0.78058E+01 39856   0.749E+01    0.169E+01
DAV:   3    -0.446479365955E+03    0.23617E+01   -0.18682E+01 39488   0.301E+01    0.465E+00
DAV:   4    -0.446506720923E+03   -0.27355E-01   -0.13839E+00 41192   0.103E+01    0.336E+00
DAV:   5    -0.446473878713E+03    0.32842E-01   -0.25584E-01 41960   0.611E+00    0.270E+00
DAV:   6    -0.446466858865E+03    0.70198E-02   -0.10027E-01 39208   0.315E+00    0.155E+00
DAV:   7    -0.446446700954E+03    0.20158E-01   -0.49688E-02 40864   0.380E+00    0.530E-01
DAV:   8    -0.446447579768E+03   -0.87881E-03   -0.36552E-02 40336   0.144E+00    0.466E-01
DAV:   9    -0.446447602085E+03   -0.22317E-04   -0.69399E-03 41984   0.784E-01    0.375E-01
DAV:  10    -0.446447284298E+03    0.31779E-03   -0.16186E-03 37256   0.517E-01    0.225E-01
DAV:  11    -0.446447304100E+03   -0.19801E-04   -0.73036E-04 40452   0.295E-01    0.164E-01
DAV:  12    -0.446447284564E+03    0.19535E-04   -0.19807E-04 31712   0.138E-01    0.118E-01
DAV:  13    -0.446447275968E+03    0.85966E-05   -0.46987E-05 23976   0.101E-01    0.113E-01
DAV:  14    -0.446447220140E+03    0.55828E-04   -0.33194E-05 21256   0.106E-01    0.462E-02
DAV:  15    -0.446447206654E+03    0.13486E-04   -0.13422E-05 15552   0.778E-02    0.234E-02
DAV:  16    -0.446447207153E+03   -0.49933E-06   -0.68578E-06 14480   0.531E-02
   1 F= -.44644721E+03 E0= -.44644169E+03  d E =-.110275E-01
```

Its density was then held while many empty bands were found on other meshes. ε₂ is the sum of the squared dipoles of all the vertical transitions at each energy, broadened by Gaussians of 0.2 eV, and ε₁ follows from it by the Kramers–Kronig relation. This treats electrons and holes as independent, so it has no excitons, no local fields and no transitions that need a phonon. These are the optical run's main settings.

```
ENCUT = 600
NBANDS = 259
ISMEAR = 0
SIGMA = 0.2
METAGGA = R2SCAN
LUSE_VDW = True
BPARAM = 11.95
CPARAM = 0.0093
ICHARG = 11
LOPTICS = True
OMEGAMAX = 120
NEDOS = 12001
CSHIFT = 0.01
```

#### Convergence

Bands cross the Fermi level, so there is no gap, and the free electrons screen light with a plasma energy ωp, which their velocities at the Fermi level set. The run has no spin. Magnetic order or a larger cell, which it doesn't allow, could open a gap. A run is complete up to its top band's lowest level, measured from the Fermi level, and VASP rounds the number of bands up to suit its processors.

On the 7×4×2 mesh VASP gives this tensor of ωp², in eV²:

```
 plasma frequency squared (from intraband transitions)
      12.627       0.036       0.002
       0.036       1.533       0.001
       0.002       0.001       0.000
```

On the 8×5×2 mesh VASP gives this tensor of ωp², in eV²:

```
 plasma frequency squared (from intraband transitions)
      12.089      -0.047       0.002
      -0.047       8.464       0.003
       0.002       0.003       0.002
```

On the 9×5×2 mesh VASP gives this tensor of ωp², in eV²:

```
 plasma frequency squared (from intraband transitions)
      12.085      -0.026       0.002
      -0.026      14.745       0.007
       0.002       0.007       0.001
```

| Mesh | Distinct points | Bands | Complete to (eV) | ωp² along x (eV²) | Along y | Along z |
| --- | --- | --- | --- | --- | --- | --- |
| 7×4×2 | 30 | 272 | 25.33 | 12.63 | 1.53 | 0.00 |
| 8×5×2 | 42 | 272 | 25.35 | 12.09 | 8.46 | 0.00 |
| 9×5×2 | 46 | 272 | 25.35 | 12.09 | 14.74 | 0.00 |

A metal's sums are rough, so the meshes are averaged. The free electrons add −ωp² / (ω (ω + iγ)) to the tensor, with an assumed damping γ of 0.1 eV. VASP's mean ωp² is 6.838 eV², whose root is 2.62 eV. That is rough, and its filling is smeared by 0.2 eV. The calculation of the carriers, which interpolates the bands to a far denser mesh, gave principal plasma energies of 0.045, 2.787 and 3.284 eV. Those are used from here on, along their own axes: 0.045 eV along (0.00, 0.00, 1.00), 2.787 eV along (0.00, 1.00, 0.00) and 3.284 eV along (1.00, 0.00, 0.00).

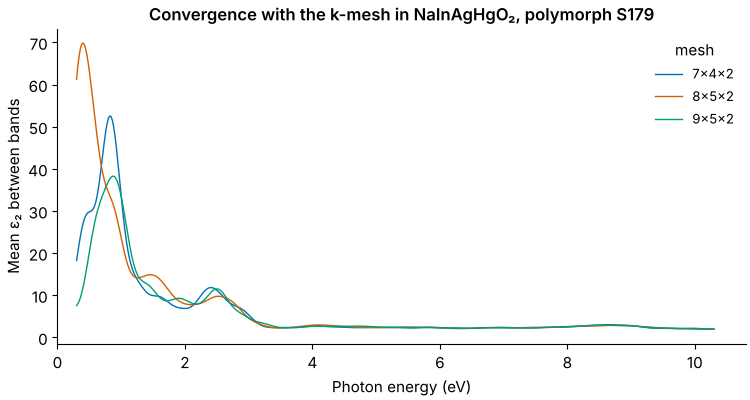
The mean ε₂ of transitions between bands on each k-mesh, as calculated, with no shift and no further smoothing.

#### The spectrum

 These are rows of VASP's imaginary part, every 0.1 eV and then every 0.5, on the 9×5×2 mesh, which has only the transitions between bands.

```
  frequency dependent IMAGINARY DIELECTRIC FUNCTION (independent particle, no local field effects) density-density
     E(ev)      X         Y         Z
    0.100000    6.068923    9.358783    0.062870
    0.200000    8.626902   12.236260    0.116543
    0.300000   10.223438   12.219667    0.227561
    0.400000   18.203278   16.544328    0.504170
    0.500000   34.379059   25.409047    0.934891
    0.600000   48.521769   35.177797    1.342332
    0.700000   50.855637   47.667247    1.689884
    0.800000   46.389176   62.455878    2.233389
    0.900000   43.874407   67.372354    3.048538
    1.000000   41.242349   55.322298    3.797788
    1.100000   33.079655   36.698436    4.379852
    1.200000   22.139021   24.124286    5.336655
    1.300000   14.839230   19.619610    6.971507
    1.400000   11.545298   18.046479    8.669220
    1.500000    8.893164   15.176762    9.964587
    1.600000    6.310186   10.836155   11.499987
    1.700000    5.375932    7.182547   13.535160
    1.800000    6.232314    5.736369   14.889383
    1.900000    7.203789    5.737118   14.912189
    2.000000    7.155320    5.417764   14.176670
    2.100000    6.668283    4.298973   13.523562
    2.200000    6.361147    3.305519   14.211494
    2.300000    5.959776    3.165301   17.447708
    2.400000    5.480653    3.865291   22.261103
    2.500000    5.095455    4.739613   24.716574
    2.600000    4.473949    4.806676   22.194490
    2.700000    3.643170    3.953955   17.241348
    2.800000    3.038857    3.018766   13.581417
    2.900000    2.685312    2.535319   11.333150
    3.000000    2.389918    2.362801    9.129048
    3.100000    2.169908    2.271117    7.257276
    3.200000    2.026566    2.194860    6.209734
    3.300000    1.840847    2.079043    5.320441
    3.400000    1.675824    1.956656    4.231140
    3.500000    1.688787    1.946025    3.390362
    3.600000    1.859483    2.020964    3.013442
    3.700000    2.080800    2.074915    2.907385
    3.800000    2.283304    2.128390    2.929677
    3.900000    2.386190    2.252525    3.041172
    4.000000    2.325415    2.424678    3.156694
    4.100000    2.183901    2.563954    3.173833
    4.200000    2.103524    2.604428    3.102449
    4.300000    2.134864    2.566976    3.031991
    4.400000    2.261926    2.544776    2.981874
    4.500000    2.448261    2.565368    2.909367
    4.600000    2.643208    2.609764    2.799612
    4.700000    2.759227    2.688179    2.654653
    4.800000    2.737536    2.785430    2.489867
    4.900000    2.609341    2.827580    2.352825
    5.000000    2.439206    2.760929    2.304714
    5.100000    2.287334    2.629289    2.392450
    5.200000    2.182382    2.487394    2.562597
    5.300000    2.111272    2.334915    2.657467
    5.400000    2.062410    2.186144    2.620419
    5.500000    2.059660    2.076607    2.576575
    5.600000    2.142574    2.015888    2.617298
    5.700000    2.301769    1.985313    2.697286
    5.800000    2.438030    1.968577    2.752479
    5.900000    2.434444    1.987870    2.743268
    6.000000    2.289424    2.068032    2.635593
    6.100000    2.135820    2.146410    2.461788
    6.200000    2.090231    2.129974    2.313048
    6.300000    2.132233    2.050974    2.232521
    6.400000    2.181007    2.019700    2.210537
    6.500000    2.213220    2.067261    2.231066
    6.600000    2.262021    2.168471    2.264960
    6.700000    2.330795    2.281062    2.289590
    6.800000    2.375035    2.328238    2.308001
    6.900000    2.366936    2.299353    2.317803
    7.000000    2.318267    2.267374    2.319271
    7.100000    2.283909    2.264129    2.323644
    7.200000    2.311827    2.254530    2.310649
    7.300000    2.362948    2.213327    2.239990
    7.400000    2.387278    2.188025    2.138272
    7.500000    2.419512    2.271933    2.089550
    7.600000    2.501873    2.466897    2.104698
    7.700000    2.621297    2.635249    2.109603
    7.800000    2.742621    2.689049    2.078470
    7.900000    2.818560    2.710412    2.052606
    8.000000    2.813370    2.787307    2.052618
    8.100000    2.783514    2.896393    2.088744
    8.200000    2.852938    2.993649    2.187357
    8.300000    3.037406    3.084601    2.324441
    8.400000    3.195724    3.179159    2.416946
    8.500000    3.223316    3.245118    2.420221
    8.600000    3.152183    3.233048    2.364553
    8.700000    3.058803    3.156878    2.295618
    8.800000    3.009838    3.108670    2.241924
    8.900000    3.005186    3.128073    2.216556
    9.000000    2.963709    3.108604    2.194366
    9.100000    2.847938    2.951574    2.141837
    9.200000    2.693233    2.712861    2.091978
    9.300000    2.524941    2.482995    2.110082
    9.400000    2.383566    2.314445    2.179901
    9.500000    2.313848    2.246412    2.195939
    9.600000    2.289086    2.244678    2.105661
    9.700000    2.248397    2.214083    1.999834
    9.800000    2.165826    2.123461    1.990381
    9.900000    2.063615    2.035028    2.055730
   10.000000    1.991910    2.004232    2.087862
   10.100000    1.968501    2.002143    2.044500
   10.200000    1.958063    1.970530    1.979075
   10.300000    1.941467    1.921983    1.965214
   10.500000    2.010906    1.950727    2.176936
   11.000000    1.730758    1.858010    2.097822
   11.500000    1.477630    1.494274    1.892819
   12.000000    1.534022    1.494639    2.020850
   12.500000    1.484820    1.682818    2.077333
   13.000000    2.071897    1.891831    1.748226
   13.500000    1.908230    2.085268    1.754272
   14.000000    2.099274    2.222720    1.808236
   14.500000    2.163933    1.989266    2.593414
   15.000000    1.722755    1.685694    2.016251
   15.500000    1.386128    1.445971    1.314325
   16.000000    1.282905    1.274767    1.108972
   16.500000    1.059405    1.054074    0.975201
   17.000000    0.925092    0.943036    0.975999
   17.500000    0.854969    0.865984    0.942691
   18.000000    0.853202    0.863986    0.926689
   18.500000    0.983923    0.975922    0.978025
   19.000000    0.999130    1.016233    1.044345
   19.500000    0.935852    0.947592    1.020631
   20.000000    0.932961    0.965761    1.009375
   20.500000    1.011119    0.988455    1.044505
   21.000000    0.964677    0.915485    0.964700
   21.500000    0.833670    0.811905    0.926421
   22.000000    0.800137    0.799906    0.823499
   22.500000    0.879045    0.884769    0.795617
   23.000000    0.854672    0.865281    0.897434
   23.500000    0.785694    0.782826    0.800306
   24.000000    0.745159    0.717427    0.765855
   24.500000    0.656482    0.664744    0.693448
   25.000000    0.599858    0.610219    0.667590
```

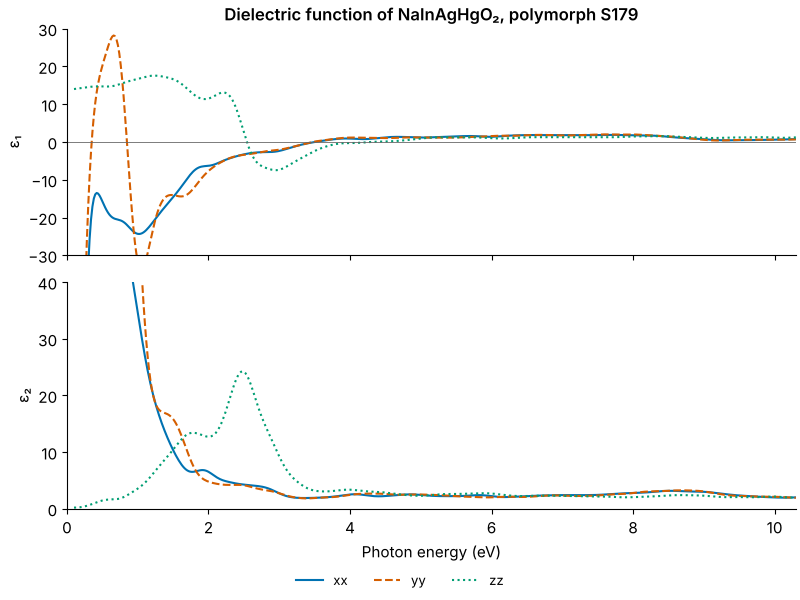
The real (top) and imaginary (bottom) diagonal parts of the dielectric tensor from independent transitions in r²SCAN+rVV10, with the free electrons' term. It is drawn from 0.1 eV, with the scales cut.

The table gives the tensor that results, in the axes above, each value as a mean over 0.02 eV. The complex index is n + ik = √ε, the absorption coefficient is α = 4πk/λ, and the reflectance face on is |(√ε − 1)/(√ε + 1)|². In the table n, k and α are those of the mean of the tensor's diagonal, and R is the mean over its three principal polarisations.

| Energy (eV) | ε₁ xx | ε₁ yy | ε₁ zz | ε₂ xx | ε₂ yy | ε₂ zz | n | k | α (1/µm) | R (%) |
| --- | --- | --- | --- | --- | --- | --- | --- | --- | --- | --- |
| 0.2 | -125.73 | -93.12 | 14.26 | 146.73 | 93.94 | 0.29 | 4.311 | 9.316 | 18.88 | 70.0 |
| 0.3 | -33.08 | -17.10 | 14.53 | 97.80 | 50.52 | 0.59 | 4.425 | 5.609 | 17.05 | 62.2 |
| 0.4 | -13.87 | 10.35 | 14.70 | 89.72 | 45.09 | 1.03 | 4.958 | 4.566 | 18.51 | 58.0 |
| 0.5 | -15.70 | 20.17 | 14.70 | 80.38 | 45.69 | 1.45 | 4.969 | 4.277 | 21.68 | 57.5 |
| 0.6 | -19.23 | 26.28 | 14.69 | 68.23 | 49.27 | 1.62 | 4.879 | 4.069 | 24.75 | 57.7 |
| 0.7 | -20.46 | 27.16 | 15.03 | 57.38 | 61.44 | 1.69 | 4.902 | 4.097 | 29.07 | 58.7 |
| 0.8 | -21.19 | 12.24 | 15.65 | 49.46 | 75.50 | 2.04 | 4.724 | 4.481 | 36.33 | 60.3 |
| 0.9 | -23.00 | -13.92 | 16.22 | 42.47 | 73.79 | 2.74 | 4.084 | 4.856 | 44.30 | 62.0 |
| 1.0 | -24.33 | -31.57 | 16.69 | 34.66 | 54.29 | 3.55 | 3.195 | 4.825 | 48.90 | 63.7 |
| 1.1 | -23.67 | -32.25 | 17.20 | 27.06 | 32.96 | 4.56 | 2.469 | 4.359 | 48.60 | 64.9 |
| 1.2 | -21.58 | -24.38 | 17.54 | 20.99 | 21.09 | 5.93 | 2.136 | 3.747 | 45.57 | 64.9 |
| 1.3 | -19.14 | -17.53 | 17.48 | 16.55 | 17.48 | 7.45 | 2.102 | 3.289 | 43.34 | 63.6 |
| 1.4 | -16.85 | -14.50 | 17.15 | 13.15 | 16.81 | 8.91 | 2.128 | 3.044 | 43.19 | 62.7 |
| 1.5 | -14.63 | -14.08 | 16.62 | 10.36 | 15.83 | 10.43 | 2.101 | 2.905 | 44.17 | 62.9 |
| 1.6 | -12.26 | -14.42 | 15.64 | 8.13 | 13.48 | 11.99 | 2.013 | 2.781 | 45.09 | 63.5 |
| 1.7 | -9.69 | -13.90 | 14.07 | 6.76 | 10.14 | 13.12 | 1.914 | 2.615 | 45.05 | 63.4 |
| 1.8 | -7.54 | -12.04 | 12.45 | 6.54 | 7.18 | 13.39 | 1.867 | 2.421 | 44.17 | 61.8 |
| 1.9 | -6.53 | -9.67 | 11.47 | 6.82 | 5.49 | 13.04 | 1.873 | 2.255 | 43.42 | 59.8 |
| 2.0 | -6.31 | -7.70 | 11.49 | 6.52 | 4.78 | 12.72 | 1.899 | 2.108 | 42.73 | 58.4 |
| 2.1 | -5.85 | -6.25 | 12.35 | 5.68 | 4.44 | 13.34 | 1.987 | 1.967 | 41.86 | 57.2 |
| 2.2 | -5.04 | -5.13 | 13.09 | 5.04 | 4.25 | 15.64 | 2.161 | 1.923 | 42.88 | 55.8 |
| 2.3 | -4.33 | -4.27 | 12.18 | 4.69 | 4.20 | 19.42 | 2.314 | 2.040 | 47.55 | 54.4 |
| 2.4 | -3.76 | -3.71 | 8.46 | 4.44 | 4.22 | 23.07 | 2.336 | 2.264 | 55.07 | 53.4 |
| 2.5 | -3.28 | -3.41 | 2.55 | 4.26 | 4.14 | 24.18 | 2.187 | 2.482 | 62.90 | 53.0 |
| 2.6 | -2.95 | -3.17 | -2.82 | 4.14 | 3.86 | 21.86 | 1.925 | 2.586 | 68.13 | 52.9 |
| 2.7 | -2.75 | -2.84 | -5.70 | 4.00 | 3.53 | 18.04 | 1.666 | 2.557 | 69.99 | 52.4 |
| 2.8 | -2.69 | -2.50 | -6.79 | 3.76 | 3.30 | 14.75 | 1.467 | 2.479 | 70.35 | 51.9 |
| 2.9 | -2.64 | -2.27 | -7.37 | 3.31 | 3.07 | 11.99 | 1.279 | 2.394 | 70.35 | 52.2 |
| 3.0 | -2.38 | -2.05 | -7.36 | 2.72 | 2.72 | 9.23 | 1.083 | 2.259 | 68.69 | 52.3 |
| 3.1 | -1.87 | -1.70 | -6.55 | 2.24 | 2.33 | 6.92 | 0.931 | 2.058 | 64.68 | 50.5 |
| 3.2 | -1.30 | -1.24 | -5.43 | 1.99 | 2.04 | 5.39 | 0.854 | 1.839 | 59.65 | 46.1 |
| 3.3 | -0.78 | -0.76 | -4.39 | 1.90 | 1.88 | 4.35 | 0.830 | 1.633 | 54.61 | 40.2 |
| 3.4 | -0.36 | -0.29 | -3.38 | 1.90 | 1.83 | 3.60 | 0.849 | 1.437 | 49.52 | 34.1 |
| 3.5 | -0.02 | 0.10 | -2.40 | 1.92 | 1.89 | 3.19 | 0.918 | 1.271 | 45.08 | 28.5 |
| 3.6 | 0.28 | 0.37 | -1.60 | 1.97 | 1.97 | 3.06 | 1.010 | 1.155 | 42.15 | 24.1 |
| 3.7 | 0.55 | 0.62 | -0.99 | 2.05 | 2.02 | 3.07 | 1.105 | 1.078 | 40.44 | 20.8 |
| 3.8 | 0.77 | 0.87 | -0.56 | 2.18 | 2.11 | 3.18 | 1.199 | 1.039 | 40.00 | 19.0 |
| 3.9 | 0.90 | 1.07 | -0.34 | 2.36 | 2.27 | 3.32 | 1.275 | 1.040 | 41.12 | 18.7 |
| 4.0 | 0.90 | 1.16 | -0.29 | 2.52 | 2.45 | 3.36 | 1.309 | 1.061 | 43.01 | 19.2 |
| 4.1 | 0.80 | 1.16 | -0.26 | 2.55 | 2.59 | 3.25 | 1.308 | 1.069 | 44.41 | 19.5 |
| 4.2 | 0.75 | 1.12 | -0.13 | 2.42 | 2.66 | 3.10 | 1.298 | 1.051 | 44.72 | 19.0 |
| 4.3 | 0.85 | 1.09 | 0.01 | 2.26 | 2.68 | 3.03 | 1.300 | 1.020 | 44.47 | 18.1 |
| 4.4 | 1.05 | 1.05 | 0.08 | 2.19 | 2.67 | 2.97 | 1.310 | 0.996 | 44.41 | 17.5 |
| 4.5 | 1.22 | 1.02 | 0.12 | 2.24 | 2.61 | 2.85 | 1.317 | 0.974 | 44.41 | 17.0 |
| 4.6 | 1.33 | 1.05 | 0.20 | 2.34 | 2.52 | 2.69 | 1.326 | 0.949 | 44.24 | 16.5 |
| 4.7 | 1.35 | 1.13 | 0.32 | 2.45 | 2.47 | 2.54 | 1.340 | 0.928 | 44.21 | 15.9 |
| 4.8 | 1.30 | 1.20 | 0.49 | 2.52 | 2.49 | 2.40 | 1.353 | 0.914 | 44.46 | 15.4 |
| 4.9 | 1.22 | 1.20 | 0.69 | 2.52 | 2.53 | 2.31 | 1.360 | 0.901 | 44.77 | 14.9 |
| 5.0 | 1.17 | 1.17 | 0.90 | 2.44 | 2.52 | 2.28 | 1.365 | 0.884 | 44.78 | 14.4 |
| 5.1 | 1.19 | 1.16 | 1.10 | 2.33 | 2.48 | 2.34 | 1.378 | 0.865 | 44.70 | 13.9 |
| 5.2 | 1.27 | 1.15 | 1.21 | 2.25 | 2.43 | 2.46 | 1.394 | 0.856 | 45.09 | 13.7 |
| 5.3 | 1.35 | 1.14 | 1.23 | 2.23 | 2.38 | 2.57 | 1.402 | 0.852 | 45.79 | 13.7 |
| 5.4 | 1.42 | 1.14 | 1.21 | 2.22 | 2.30 | 2.60 | 1.405 | 0.845 | 46.24 | 13.5 |
| 5.5 | 1.48 | 1.18 | 1.22 | 2.23 | 2.21 | 2.61 | 1.410 | 0.833 | 46.43 | 13.3 |
| 5.6 | 1.55 | 1.24 | 1.24 | 2.26 | 2.15 | 2.63 | 1.422 | 0.824 | 46.78 | 13.1 |
| 5.7 | 1.58 | 1.30 | 1.25 | 2.33 | 2.10 | 2.67 | 1.434 | 0.826 | 47.70 | 13.2 |
| 5.8 | 1.51 | 1.37 | 1.21 | 2.40 | 2.05 | 2.72 | 1.435 | 0.834 | 49.03 | 13.4 |
| 5.9 | 1.40 | 1.45 | 1.11 | 2.36 | 2.01 | 2.74 | 1.421 | 0.834 | 49.90 | 13.3 |
| 6.0 | 1.37 | 1.57 | 1.00 | 2.21 | 2.01 | 2.68 | 1.407 | 0.818 | 49.73 | 13.0 |
| 6.1 | 1.47 | 1.65 | 0.93 | 2.08 | 2.07 | 2.55 | 1.407 | 0.794 | 49.11 | 12.6 |
| 6.2 | 1.61 | 1.65 | 0.94 | 2.06 | 2.12 | 2.40 | 1.416 | 0.776 | 48.73 | 12.3 |
| 6.3 | 1.71 | 1.65 | 1.02 | 2.10 | 2.11 | 2.29 | 1.427 | 0.759 | 48.46 | 12.0 |
| 6.4 | 1.78 | 1.70 | 1.13 | 2.15 | 2.08 | 2.23 | 1.446 | 0.745 | 48.31 | 11.7 |
| 6.5 | 1.82 | 1.79 | 1.23 | 2.22 | 2.09 | 2.24 | 1.471 | 0.742 | 48.91 | 11.8 |
| 6.6 | 1.83 | 1.86 | 1.26 | 2.28 | 2.17 | 2.29 | 1.490 | 0.753 | 50.40 | 12.1 |
| 6.7 | 1.82 | 1.87 | 1.26 | 2.33 | 2.26 | 2.31 | 1.497 | 0.768 | 52.15 | 12.4 |
| 6.8 | 1.81 | 1.84 | 1.25 | 2.36 | 2.33 | 2.30 | 1.496 | 0.779 | 53.69 | 12.6 |
| 6.9 | 1.80 | 1.77 | 1.25 | 2.39 | 2.36 | 2.29 | 1.492 | 0.786 | 54.98 | 12.7 |
| 7.0 | 1.78 | 1.73 | 1.24 | 2.41 | 2.33 | 2.28 | 1.484 | 0.787 | 55.84 | 12.7 |
| 7.1 | 1.76 | 1.74 | 1.24 | 2.40 | 2.28 | 2.25 | 1.480 | 0.781 | 56.17 | 12.5 |
| 7.2 | 1.77 | 1.79 | 1.25 | 2.40 | 2.25 | 2.23 | 1.483 | 0.773 | 56.40 | 12.4 |
| 7.3 | 1.79 | 1.84 | 1.26 | 2.40 | 2.26 | 2.21 | 1.490 | 0.769 | 56.91 | 12.4 |
| 7.4 | 1.81 | 1.90 | 1.26 | 2.41 | 2.29 | 2.20 | 1.499 | 0.767 | 57.52 | 12.4 |
| 7.5 | 1.86 | 1.96 | 1.26 | 2.44 | 2.34 | 2.18 | 1.511 | 0.768 | 58.41 | 12.5 |
| 7.6 | 1.89 | 2.00 | 1.25 | 2.51 | 2.45 | 2.16 | 1.523 | 0.779 | 59.98 | 12.8 |
| 7.7 | 1.88 | 1.98 | 1.25 | 2.60 | 2.54 | 2.10 | 1.526 | 0.791 | 61.72 | 13.0 |
| 7.8 | 1.85 | 1.95 | 1.29 | 2.67 | 2.59 | 2.04 | 1.528 | 0.797 | 62.99 | 13.0 |
| 7.9 | 1.81 | 1.97 | 1.37 | 2.74 | 2.65 | 2.02 | 1.537 | 0.803 | 64.27 | 13.2 |
| 8.0 | 1.76 | 1.98 | 1.45 | 2.79 | 2.77 | 2.04 | 1.549 | 0.818 | 66.30 | 13.5 |
| 8.1 | 1.73 | 1.92 | 1.49 | 2.83 | 2.92 | 2.09 | 1.555 | 0.840 | 68.97 | 14.0 |
| 8.2 | 1.70 | 1.79 | 1.51 | 2.89 | 3.03 | 2.13 | 1.553 | 0.863 | 71.76 | 14.4 |
| 8.3 | 1.66 | 1.66 | 1.53 | 2.99 | 3.07 | 2.19 | 1.550 | 0.886 | 74.57 | 14.9 |
| 8.4 | 1.54 | 1.57 | 1.54 | 3.10 | 3.10 | 2.26 | 1.544 | 0.914 | 77.79 | 15.4 |
| 8.5 | 1.37 | 1.47 | 1.49 | 3.16 | 3.17 | 2.35 | 1.529 | 0.945 | 81.44 | 16.0 |
| 8.6 | 1.20 | 1.33 | 1.40 | 3.15 | 3.23 | 2.40 | 1.502 | 0.973 | 84.82 | 16.6 |
| 8.7 | 1.07 | 1.15 | 1.31 | 3.10 | 3.25 | 2.40 | 1.470 | 0.991 | 87.43 | 16.9 |
| 8.8 | 0.97 | 0.97 | 1.24 | 3.05 | 3.22 | 2.38 | 1.437 | 1.003 | 89.50 | 17.2 |
| 8.9 | 0.87 | 0.78 | 1.17 | 3.02 | 3.17 | 2.35 | 1.403 | 1.015 | 91.54 | 17.5 |
| 9.0 | 0.73 | 0.58 | 1.10 | 2.99 | 3.05 | 2.30 | 1.360 | 1.022 | 93.21 | 17.7 |
| 9.1 | 0.59 | 0.44 | 1.05 | 2.88 | 2.85 | 2.21 | 1.309 | 1.011 | 93.29 | 17.6 |
| 9.2 | 0.49 | 0.39 | 1.06 | 2.74 | 2.63 | 2.10 | 1.269 | 0.981 | 91.50 | 17.0 |
| 9.3 | 0.45 | 0.42 | 1.13 | 2.58 | 2.45 | 2.05 | 1.248 | 0.945 | 89.11 | 16.3 |
| 9.4 | 0.44 | 0.49 | 1.17 | 2.45 | 2.32 | 2.05 | 1.241 | 0.916 | 87.26 | 15.6 |
| 9.5 | 0.46 | 0.56 | 1.18 | 2.34 | 2.26 | 2.06 | 1.239 | 0.896 | 86.24 | 15.1 |
| 9.6 | 0.48 | 0.59 | 1.19 | 2.26 | 2.22 | 2.04 | 1.235 | 0.880 | 85.59 | 14.7 |
| 9.7 | 0.50 | 0.60 | 1.23 | 2.18 | 2.18 | 2.03 | 1.233 | 0.863 | 84.80 | 14.3 |
| 9.8 | 0.53 | 0.63 | 1.26 | 2.10 | 2.14 | 2.07 | 1.237 | 0.850 | 84.42 | 13.9 |
| 9.9 | 0.57 | 0.65 | 1.23 | 2.04 | 2.12 | 2.14 | 1.239 | 0.847 | 84.98 | 13.8 |
| 10.0 | 0.61 | 0.64 | 1.15 | 1.99 | 2.11 | 2.14 | 1.231 | 0.845 | 85.61 | 13.7 |
| 10.1 | 0.67 | 0.62 | 1.10 | 1.96 | 2.06 | 2.07 | 1.220 | 0.832 | 85.16 | 13.3 |
| 10.2 | 0.73 | 0.63 | 1.13 | 1.97 | 1.99 | 1.99 | 1.220 | 0.812 | 83.97 | 12.8 |
| 10.5 | 0.68 | 0.75 | 1.26 | 2.04 | 1.99 | 2.12 | 1.252 | 0.819 | 87.11 | 13.0 |
| 11.0 | 0.55 | 0.58 | 1.02 | 1.74 | 1.78 | 2.14 | 1.170 | 0.807 | 89.93 | 12.9 |
| 11.5 | 0.73 | 0.76 | 0.83 | 1.48 | 1.48 | 1.88 | 1.132 | 0.713 | 83.07 | 10.4 |
| 12.0 | 0.95 | 1.04 | 1.12 | 1.49 | 1.53 | 2.00 | 1.226 | 0.682 | 82.95 | 9.5 |
| 12.5 | 1.20 | 1.13 | 0.79 | 1.54 | 1.67 | 2.09 | 1.243 | 0.710 | 89.99 | 10.3 |
| 13.0 | 1.24 | 1.20 | 0.74 | 2.06 | 1.88 | 1.76 | 1.272 | 0.747 | 98.45 | 11.2 |
| 13.5 | 0.80 | 0.80 | 0.75 | 1.88 | 2.01 | 1.74 | 1.185 | 0.790 | 108.08 | 12.2 |
| 14.0 | 0.84 | 0.97 | 1.13 | 2.15 | 2.25 | 1.81 | 1.279 | 0.809 | 114.84 | 12.6 |
| 14.5 | 0.36 | 0.19 | 0.81 | 2.10 | 2.01 | 2.68 | 1.175 | 0.963 | 141.56 | 17.3 |
| 15.0 | -0.01 | 0.05 | -0.31 | 1.74 | 1.68 | 1.97 | 0.924 | 0.972 | 147.73 | 20.4 |
| 15.5 | 0.11 | 0.14 | -0.11 | 1.37 | 1.43 | 1.30 | 0.841 | 0.812 | 127.62 | 17.1 |
| 16.0 | 0.17 | 0.12 | 0.14 | 1.28 | 1.29 | 1.14 | 0.832 | 0.741 | 120.13 | 14.8 |
| 16.5 | 0.16 | 0.16 | 0.26 | 1.06 | 1.05 | 0.97 | 0.787 | 0.653 | 109.21 | 13.0 |
| 17.0 | 0.35 | 0.34 | 0.46 | 0.92 | 0.92 | 0.95 | 0.835 | 0.559 | 96.34 | 9.3 |
| 17.5 | 0.42 | 0.45 | 0.47 | 0.88 | 0.86 | 0.94 | 0.850 | 0.527 | 93.41 | 8.1 |
| 18.0 | 0.58 | 0.60 | 0.55 | 0.84 | 0.88 | 0.93 | 0.904 | 0.489 | 89.12 | 6.4 |
| 18.5 | 0.66 | 0.67 | 0.67 | 0.97 | 0.99 | 0.97 | 0.962 | 0.509 | 95.51 | 6.4 |
| 19.0 | 0.58 | 0.56 | 0.63 | 1.00 | 1.00 | 1.04 | 0.940 | 0.540 | 104.05 | 7.3 |
| 19.5 | 0.55 | 0.58 | 0.58 | 0.94 | 0.96 | 1.04 | 0.923 | 0.530 | 104.73 | 7.2 |
| 20.0 | 0.64 | 0.58 | 0.55 | 0.93 | 0.96 | 1.00 | 0.927 | 0.519 | 105.27 | 6.9 |
| 20.5 | 0.53 | 0.52 | 0.51 | 1.02 | 0.98 | 1.04 | 0.910 | 0.556 | 115.59 | 8.0 |
| 21.0 | 0.49 | 0.44 | 0.47 | 0.94 | 0.92 | 0.98 | 0.873 | 0.541 | 115.20 | 8.1 |
| 21.5 | 0.47 | 0.49 | 0.42 | 0.85 | 0.81 | 0.91 | 0.847 | 0.506 | 110.37 | 7.6 |
| 22.0 | 0.54 | 0.55 | 0.45 | 0.79 | 0.81 | 0.82 | 0.857 | 0.471 | 105.05 | 6.6 |
| 22.5 | 0.54 | 0.56 | 0.52 | 0.88 | 0.87 | 0.80 | 0.880 | 0.483 | 110.16 | 6.6 |
| 23.0 | 0.47 | 0.46 | 0.51 | 0.86 | 0.86 | 0.89 | 0.859 | 0.507 | 118.23 | 7.5 |
| 23.5 | 0.44 | 0.44 | 0.41 | 0.79 | 0.78 | 0.80 | 0.815 | 0.485 | 115.62 | 7.6 |
| 24.0 | 0.45 | 0.46 | 0.43 | 0.74 | 0.72 | 0.77 | 0.809 | 0.458 | 111.49 | 7.1 |
| 24.5 | 0.45 | 0.44 | 0.44 | 0.66 | 0.68 | 0.70 | 0.792 | 0.429 | 106.64 | 6.7 |
| 25.0 | 0.53 | 0.52 | 0.47 | 0.61 | 0.61 | 0.68 | 0.812 | 0.391 | 98.99 | 5.5 |

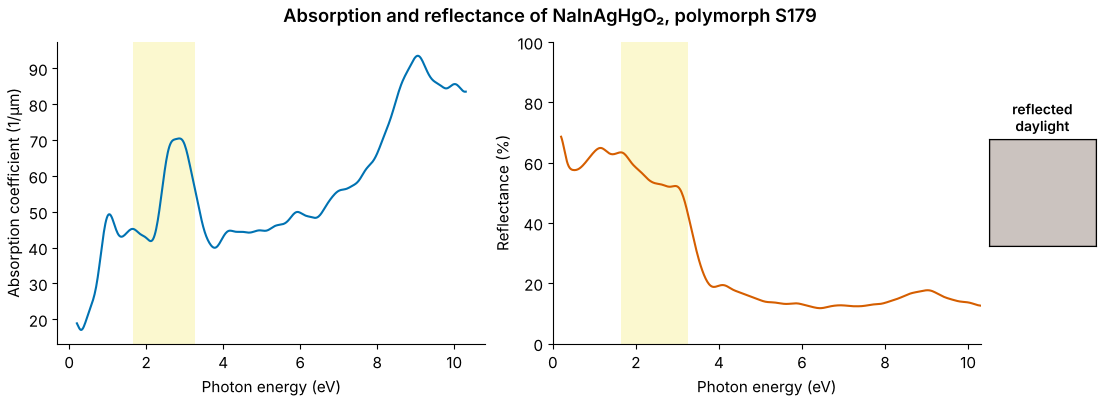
The absorption coefficient of the mean permittivity (left), and the reflectance face on as a mean over polarisations, smoothed by 0.05 eV (middle). Yellow marks the visible range. The square is the colour of reflected daylight.

Reflected daylight has the CIELAB coordinates L* 79, a* 2, b* 3, which is light grey.

These are the most prominent peaks of the mean ε₂ between bands below 10 eV, after smoothing by 0.1 eV.

| Energy (eV) | ε₂ |
| --- | --- |
| 0.78 | 39.10 |
| 2.46 | 10.34 |
| 8.64 | 2.91 |

#### Energy loss and films

A fast electron loses energy in proportion to −Im(1/ε), which peaks at a plasmon, where ε₁ passes through zero. A peak at which ε₁ stays far from zero comes from transitions between bands, and the main plasmon can lie above the range shown. Local fields, which are left out, move such peaks. The curve is highest near the end of its range, and isn't reliable there, since local fields can damp such a rise strongly and the calculated bands are running out.

A free-standing film of thickness d passes the share |(1 − r²) e^(iδ) / (1 − r² e^(2iδ))|² of the light, with r = (√ε − 1)/(√ε + 1) and δ = 2π √ε d/λ. The table gives it in %, for the mean permittivity.

| Wavelength (nm) | 5 nm | 20 nm | 50 nm |
| --- | --- | --- | --- |
| 193 | 72.3 | 34.5 | 9.0 |
| 248 | 75.2 | 38.0 | 11.2 |
| 355 | 81.6 | 45.6 | 13.8 |
| 405 | 72.0 | 27.8 | 4.3 |
| 486 | 55.2 | 16.1 | 2.4 |
| 589 | 68.4 | 29.2 | 8.6 |
| 656 | 68.8 | 29.0 | 8.0 |
| 1064 | 61.9 | 20.8 | 4.4 |
| 1550 | 49.0 | 13.5 | 3.4 |
| 2500 | 62.2 | 23.3 | 7.4 |

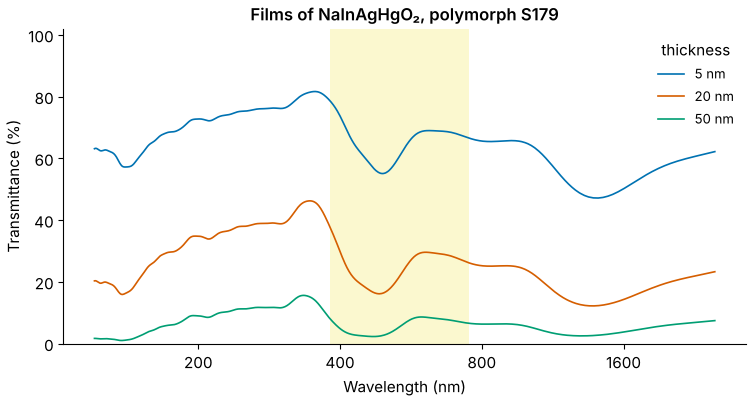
The transmittance of free-standing films of fine grains. Yellow marks the visible range.

#### Error bars

Each value was found again on each mesh alone. Its error bar is their standard deviation. The meshes are close to each other, and all have the same count along a₃, so that covers only part of the sampling's error, and not the smearing, the functional or the assumed damping. Every mesh has the carriers' plasma energies, whose own error is left out.

|  | Value | 7×4×2 | 8×5×2 | 9×5×2 | ± |
| --- | --- | --- | --- | --- | --- |
| Plasma edge along x, where ε₁ first rises through zero (eV) | 3.51 | 0.58 | 0.25 | 0.44 | 0.17 |
| Plasma edge along y, where ε₁ first rises through zero (eV) | 0.35 | 0.31 | 0.36 | 0.39 | 0.04 |
| Reflectance at 193 nm (%) | 11.7 | 12.0 | 11.6 | 11.6 | 0.3 |
| Reflectance at 450 nm (%) | 52.1 | 51.3 | 50.6 | 54.5 | 2.1 |
| Reflectance at 589 nm (%) | 57.1 | 56.8 | 60.4 | 54.2 | 3.1 |
| Reflectance at 1550 nm (%) | 60.3 | 60.2 | 63.5 | 57.4 | 3.1 |

#### Limits

n, k, α, the loss function and the films use the plain mean of ε, which is rough wherever ε₁ has unlike signs along the axes.





Further known sources of error: the limited number of empty bands.

## Fermi surface and conduction of NaInAgHgO2 (S179)

The bands are VASP's, in r²SCAN, with a Hubbard U where the polymorph has one.

The values are those of state S179, which stands for the polymorph.

The cell, in Å, is the one relaxed in r²SCAN+rVV10, with 24 atoms. Tensors are in its Cartesian frame.

```
    3.2279     0.0001     0.0004
   -0.0004     5.5864     0.0031
   -0.0156    -0.0334    20.6854
```

The density was found in r²SCAN without spin polarisation or U, in VASP, with plane waves to 500 eV on a 10×6×2 mesh. The levels were then calculated on a 20×12×4 mesh, at 484 distinct points, and BoltzTraP2's Fourier series carried them to a 165×99×25 one. All that took 13191 s on 16 CPUs (AMD EPYC). These are the levels of the 6 bands that come nearest to the Fermi level, in eV from VASP's value of it, at the 120 points where one is nearest.

| k | Band 141 | Band 142 | Band 143 | Band 144 | Band 145 | Band 146 |
| --- | --- | --- | --- | --- | --- | --- |
| (−0.25, 0.167, 0) | −0.985 | −0.003 | 0.661 | 1.480 | 1.915 | 2.277 |
| (−0.25, 0.167, 0.25) | −0.985 | −0.003 | 0.662 | 1.481 | 1.940 | 2.263 |
| (−0.2, 0.25, 0) | −1.925 | −0.373 | −0.004 | 1.677 | 2.035 | 2.360 |
| (−0.2, 0.25, 0.25) | −1.926 | −0.373 | −0.004 | 1.708 | 2.031 | 2.351 |
| (0.25, 0.167, 0) | −0.985 | −0.005 | 0.660 | 1.477 | 1.915 | 2.279 |
| (0.2, 0.25, 0) | −1.926 | −0.373 | −0.005 | 1.677 | 2.032 | 2.360 |
| (0.25, 0.167, 0.25) | −0.985 | −0.005 | 0.660 | 1.477 | 1.941 | 2.264 |
| (0.2, 0.25, 0.25) | −1.926 | −0.374 | −0.005 | 1.708 | 2.028 | 2.351 |
| (0.2, −0.25, 0.25) | −1.925 | −0.377 | −0.010 | 1.732 | 2.027 | 2.354 |
| (0, 0.5, 0.5) | −2.156 | −1.768 | 0.010 | 0.450 | 2.111 | 2.271 |
| (−0.2, −0.25, 0.25) | −1.926 | −0.377 | −0.011 | 1.731 | 2.024 | 2.354 |
| (0.25, −0.167, 0.25) | −0.985 | −0.011 | 0.661 | 1.482 | 1.960 | 2.261 |
| (−0.25, 0.167, 0.5) | −0.985 | −0.011 | 0.661 | 1.482 | 1.994 | 2.238 |
| (0.2, 0.25, 0.5) | −1.926 | −0.378 | −0.011 | 1.772 | 2.016 | 2.333 |
| (−0.2, 0.25, 0.5) | −1.926 | −0.377 | −0.011 | 1.772 | 2.018 | 2.333 |
| (0, 0.5, 0.25) | −2.155 | −1.768 | 0.012 | 0.452 | 2.066 | 2.244 |
| (−0.25, −0.167, 0.25) | −0.985 | −0.012 | 0.660 | 1.478 | 1.960 | 2.262 |
| (0.25, 0.167, 0.5) | −0.985 | −0.012 | 0.660 | 1.479 | 1.994 | 2.239 |
| (−0.45, 0.417, 0) | −0.773 | −0.515 | 0.014 | 0.255 | 0.731 | 1.098 |
| (0, 0.5, 0) | −2.155 | −1.768 | 0.014 | 0.455 | 2.031 | 2.217 |
| (−0.45, 0.417, 0.25) | −0.773 | −0.516 | 0.014 | 0.255 | 0.731 | 1.097 |
| (0.45, −0.417, 0.25) | −0.773 | −0.517 | 0.014 | 0.255 | 0.731 | 1.099 |
| (−0.45, 0.417, 0.5) | −0.773 | −0.518 | 0.014 | 0.255 | 0.731 | 1.098 |
| (0.45, 0.417, 0) | −0.773 | −0.515 | 0.017 | 0.253 | 0.725 | 1.102 |
| (0.45, 0.417, 0.25) | −0.773 | −0.516 | 0.017 | 0.253 | 0.725 | 1.102 |
| (−0.45, −0.417, 0.25) | −0.773 | −0.517 | 0.017 | 0.254 | 0.725 | 1.103 |
| (0.45, 0.417, 0.5) | −0.773 | −0.518 | 0.017 | 0.253 | 0.725 | 1.102 |
| (−0.25, 0.083, 0) | −0.486 | −0.027 | 0.592 | 1.396 | 1.817 | 1.986 |
| (0.25, 0.083, 0) | −0.486 | −0.028 | 0.591 | 1.396 | 1.817 | 1.987 |
| (−0.25, 0.083, 0.25) | −0.486 | −0.029 | 0.592 | 1.397 | 1.846 | 1.987 |
| (−0.25, 0.25, 0.25) | −1.592 | −0.029 | 0.365 | 1.938 | 2.183 | 2.612 |
| (−0.25, 0.25, 0) | −1.592 | −0.030 | 0.363 | 1.934 | 2.170 | 2.616 |
| (0.25, 0.25, 0.25) | −1.593 | −0.030 | 0.364 | 1.933 | 2.181 | 2.611 |
| (0.25, 0.25, 0) | −1.592 | −0.031 | 0.362 | 1.929 | 2.168 | 2.615 |
| (0.25, 0.083, 0.25) | −0.487 | −0.031 | 0.591 | 1.396 | 1.846 | 1.987 |
| (−0.25, 0.25, 0.5) | −1.593 | −0.031 | 0.361 | 1.950 | 2.224 | 2.592 |
| (0.5, 0.333, 0.5) | −0.887 | −0.313 | 0.031 | 0.381 | 0.891 | 0.944 |
| (0.5, −0.333, 0.25) | −0.887 | −0.313 | 0.032 | 0.381 | 0.891 | 0.944 |
| (0.25, −0.25, 0.25) | −1.592 | −0.032 | 0.359 | 1.946 | 2.205 | 2.610 |
| (0.25, −0.083, 0.25) | −0.488 | −0.032 | 0.592 | 1.399 | 1.846 | 1.996 |
| (0.25, 0.25, 0.5) | −1.593 | −0.032 | 0.359 | 1.944 | 2.223 | 2.592 |
| (0.5, 0.333, 0.25) | −0.886 | −0.312 | 0.033 | 0.382 | 0.891 | 0.943 |
| (−0.25, −0.25, 0.25) | −1.592 | −0.033 | 0.358 | 1.940 | 2.204 | 2.610 |
| (0.5, 0.333, 0) | −0.887 | −0.313 | 0.034 | 0.382 | 0.891 | 0.943 |
| (−0.25, −0.083, 0.25) | −0.488 | −0.034 | 0.590 | 1.399 | 1.846 | 1.997 |
| (−0.25, 0.083, 0.5) | −0.488 | −0.035 | 0.592 | 1.399 | 1.877 | 2.001 |
| (0.25, 0.083, 0.5) | −0.489 | −0.036 | 0.590 | 1.399 | 1.877 | 2.001 |
| (0.5, 0.5, 0.5) | −1.147 | −0.437 | 0.041 | 0.201 | 0.321 | 0.534 |
| (0.5, 0.5, 0.25) | −1.147 | −0.437 | 0.042 | 0.201 | 0.321 | 0.534 |
| (0.5, 0.5, 0) | −1.146 | −0.437 | 0.043 | 0.201 | 0.322 | 0.533 |
| (0.4, 0.5, 0) | −1.062 | −0.046 | 0.305 | 0.546 | 1.162 | 1.624 |
| (0.4, 0.5, 0.25) | −1.063 | −0.046 | 0.304 | 0.546 | 1.163 | 1.625 |
| (−0.4, 0.5, 0.25) | −1.063 | −0.046 | 0.304 | 0.546 | 1.163 | 1.625 |
| (0.15, −0.167, 0.25) | −1.635 | −0.747 | 0.046 | 0.854 | 1.172 | 1.808 |
| (−0.15, −0.167, 0.25) | −1.635 | −0.748 | 0.046 | 0.854 | 1.172 | 1.809 |
| (0.15, 0.167, 0.5) | −1.636 | −0.758 | 0.046 | 0.859 | 1.243 | 1.718 |
| (−0.15, 0.167, 0.5) | −1.635 | −0.757 | 0.046 | 0.860 | 1.244 | 1.719 |
| (0.15, 0.167, 0) | −1.635 | −0.729 | 0.047 | 0.842 | 1.112 | 1.869 |
| (−0.15, 0.167, 0) | −1.635 | −0.728 | 0.047 | 0.843 | 1.112 | 1.870 |
| (0.15, 0.167, 0.25) | −1.636 | −0.740 | 0.047 | 0.849 | 1.164 | 1.814 |
| (−0.15, 0.167, 0.25) | −1.635 | −0.739 | 0.047 | 0.850 | 1.163 | 1.815 |
| (0.4, 0.5, 0.5) | −1.065 | −0.047 | 0.303 | 0.547 | 1.163 | 1.626 |
| (0.35, 0, 0) | 0.050 | 0.765 | 1.261 | 1.399 | 1.967 | 2.352 |
| (0.35, 0, 0.25) | 0.050 | 0.764 | 1.261 | 1.399 | 1.967 | 2.352 |
| (−0.35, 0, 0.25) | 0.050 | 0.764 | 1.261 | 1.399 | 1.967 | 2.352 |
| (0.35, 0, 0.5) | 0.050 | 0.764 | 1.261 | 1.398 | 1.967 | 2.353 |
| (0.05, 0.5, 0.5) | −2.211 | −1.722 | 0.052 | 0.500 | 2.158 | 2.320 |
| (0.35, 0.417, 0) | −1.470 | −0.053 | 0.831 | 1.449 | 1.741 | 2.088 |
| (−0.35, 0.417, 0) | −1.469 | −0.053 | 0.834 | 1.450 | 1.742 | 2.088 |
| (0.35, 0.417, 0.25) | −1.473 | −0.054 | 0.831 | 1.452 | 1.742 | 2.090 |
| (−0.35, 0.417, 0.25) | −1.472 | −0.054 | 0.834 | 1.453 | 1.743 | 2.090 |
| (0.05, 0.5, 0.25) | −2.210 | −1.722 | 0.054 | 0.503 | 2.115 | 2.294 |
| (−0.05, 0.5, 0.25) | −2.210 | −1.722 | 0.054 | 0.503 | 2.115 | 2.294 |
| (0.35, −0.417, 0.25) | −1.471 | −0.054 | 0.834 | 1.452 | 1.742 | 2.089 |
| (−0.35, −0.417, 0.25) | −1.471 | −0.054 | 0.831 | 1.451 | 1.741 | 2.089 |
| (0.35, 0.417, 0.5) | −1.474 | −0.055 | 0.831 | 1.453 | 1.742 | 2.091 |
| (−0.35, 0.417, 0.5) | −1.474 | −0.055 | 0.834 | 1.455 | 1.743 | 2.091 |
| (0.05, 0.5, 0) | −2.210 | −1.722 | 0.056 | 0.505 | 2.081 | 2.268 |
| (0.3, 0, 0) | −0.057 | 0.377 | 1.075 | 1.452 | 1.974 | 2.328 |
| (−0.1, 0.417, 0) | −2.272 | −1.482 | −0.057 | 0.913 | 1.885 | 2.595 |
| (−0.3, 0.333, 0) | −1.750 | −0.058 | 0.866 | 1.576 | 2.298 | 2.693 |
| (0.1, 0.417, 0) | −2.273 | −1.482 | −0.058 | 0.914 | 1.885 | 2.595 |
| (0.3, 0, 0.25) | −0.058 | 0.376 | 1.075 | 1.452 | 1.975 | 2.356 |
| (−0.3, 0, 0.25) | −0.058 | 0.376 | 1.075 | 1.452 | 1.975 | 2.356 |
| (0.3, −0.333, 0.25) | −1.749 | −0.058 | 0.864 | 1.576 | 2.297 | 2.721 |
| (−0.3, −0.333, 0.25) | −1.750 | −0.058 | 0.862 | 1.573 | 2.297 | 2.721 |
| (0.3, 0, 0.5) | −0.058 | 0.374 | 1.075 | 1.452 | 1.975 | 2.387 |
| (0.3, 0.333, 0) | −1.750 | −0.059 | 0.864 | 1.572 | 2.297 | 2.693 |
| (0.3, 0.333, 0.25) | −1.752 | −0.059 | 0.868 | 1.573 | 2.298 | 2.692 |
| (−0.3, 0.333, 0.25) | −1.752 | −0.059 | 0.871 | 1.576 | 2.298 | 2.692 |
| (0.3, 0.333, 0.5) | −1.752 | −0.059 | 0.866 | 1.573 | 2.297 | 2.721 |
| (−0.3, 0.333, 0.5) | −1.751 | −0.059 | 0.869 | 1.576 | 2.298 | 2.720 |
| (0.1, −0.417, 0.25) | −2.272 | −1.481 | −0.060 | 0.911 | 1.923 | 2.535 |
| (0.5, 0.417, 0.5) | −0.976 | −0.547 | 0.060 | 0.321 | 0.466 | 0.544 |
| (0.5, −0.417, 0.25) | −0.975 | −0.547 | 0.061 | 0.321 | 0.466 | 0.543 |
| (−0.1, −0.417, 0.25) | −2.272 | −1.481 | −0.061 | 0.912 | 1.923 | 2.535 |
| (0.5, 0.417, 0.25) | −0.976 | −0.547 | 0.062 | 0.322 | 0.466 | 0.544 |
| (0, 0, 0) | −1.533 | −1.313 | −0.848 | 0.063 | 0.086 | 0.599 |
| (0.5, 0.417, 0) | −0.975 | −0.547 | 0.063 | 0.322 | 0.466 | 0.543 |
| (−0.1, 0.417, 0.25) | −2.272 | −1.483 | −0.063 | 0.915 | 1.934 | 2.521 |
| (0.1, 0.417, 0.25) | −2.273 | −1.483 | −0.064 | 0.916 | 1.934 | 2.520 |
| (0.25, 0, 0) | −0.373 | −0.065 | 0.605 | 1.189 | 1.825 | 2.127 |
| (−0.1, 0.417, 0.5) | −2.271 | −1.482 | −0.066 | 0.913 | 1.982 | 2.447 |
| (0.25, 0, 0.25) | −0.376 | −0.067 | 0.605 | 1.189 | 1.867 | 2.126 |
| (−0.25, 0, 0.25) | −0.376 | −0.067 | 0.605 | 1.189 | 1.866 | 2.126 |
| (0.1, 0.417, 0.5) | −2.272 | −1.482 | −0.067 | 0.914 | 1.982 | 2.447 |
| (0.25, 0, 0.5) | −0.379 | −0.070 | 0.605 | 1.189 | 1.918 | 2.125 |
| (−0.35, 0.083, 0) | −0.076 | 0.692 | 1.045 | 1.400 | 2.083 | 2.473 |
| (−0.35, 0.083, 0.25) | −0.076 | 0.693 | 1.045 | 1.400 | 2.083 | 2.473 |
| (0.35, −0.083, 0.25) | −0.076 | 0.691 | 1.044 | 1.400 | 2.083 | 2.474 |
| (−0.35, 0.083, 0.5) | −0.076 | 0.692 | 1.044 | 1.400 | 2.084 | 2.473 |
| (0.35, 0.083, 0) | −0.079 | 0.693 | 1.045 | 1.397 | 2.084 | 2.472 |
| (0.35, 0.083, 0.25) | −0.079 | 0.693 | 1.045 | 1.397 | 2.084 | 2.471 |
| (−0.35, −0.083, 0.25) | −0.079 | 0.692 | 1.044 | 1.397 | 2.084 | 2.472 |
| (0.35, 0.083, 0.5) | −0.079 | 0.692 | 1.045 | 1.397 | 2.085 | 2.471 |
| (0, 0, 0.25) | −1.591 | −1.312 | −0.845 | 0.084 | 0.164 | 0.599 |
| (0, 0, 0.5) | −1.648 | −1.311 | −0.843 | 0.084 | 0.286 | 0.599 |
| (0.5, 0.25, 0) | −0.683 | 0.122 | 0.282 | 0.582 | 1.453 | 1.486 |
| (0.45, 0.5, 0) | −0.932 | −0.575 | −0.122 | 0.333 | 0.650 | 0.897 |
| (0.5, 0.25, 0.25) | −0.683 | 0.122 | 0.281 | 0.583 | 1.453 | 1.485 |

For the density VASP printed:

```
       N       E                     dE             d eps       ncg     rms          rms(c)
DAV:   1    -0.477161804078E+03   -0.47716E+03   -0.14188E+01 39648   0.936E+01    0.271E+01
DAV:   2    -0.548482994441E+03   -0.71321E+02   -0.16473E+02 40736   0.135E+02    0.107E+02
DAV:   3    -0.458581314857E+03    0.89902E+02   -0.20258E+02 40920   0.132E+02    0.125E+01
DAV:   4    -0.455275438010E+03    0.33059E+01   -0.12757E+01 41224   0.347E+01    0.760E+00
DAV:   5    -0.454906404268E+03    0.36903E+00   -0.27598E+00 43808   0.152E+01    0.519E+00
DAV:   6    -0.454721351836E+03    0.18505E+00   -0.71174E-01 43704   0.784E+00    0.405E+00
DAV:   7    -0.454670806977E+03    0.50545E-01   -0.24974E-01 43456   0.391E+00    0.329E+00
DAV:   8    -0.454628524510E+03    0.42282E-01   -0.77219E-02 43136   0.227E+00    0.277E+00
DAV:   9    -0.454563554214E+03    0.64970E-01   -0.99819E-02 42704   0.287E+00    0.114E+00
DAV:  10    -0.454551608329E+03    0.11946E-01   -0.78818E-02 42864   0.221E+00    0.609E-01
DAV:  11    -0.454552022913E+03   -0.41458E-03   -0.19106E-02 41352   0.944E-01    0.462E-01
DAV:  12    -0.454550163146E+03    0.18598E-02   -0.22591E-03 34904   0.464E-01    0.409E-01
DAV:  13    -0.454545602047E+03    0.45611E-02   -0.20087E-03 28112   0.626E-01    0.233E-01
DAV:  14    -0.454544364813E+03    0.12372E-02   -0.29361E-03 34968   0.382E-01    0.142E-01
DAV:  15    -0.454543743290E+03    0.62152E-03   -0.66731E-04 27152   0.274E-01    0.113E-01
DAV:  16    -0.454542836077E+03    0.90721E-03   -0.30764E-04 20936   0.342E-01    0.673E-02
DAV:  17    -0.454542142716E+03    0.69336E-03   -0.11874E-03 26160   0.578E-01    0.387E-02
DAV:  18    -0.454542338463E+03   -0.19575E-03   -0.16495E-03 32040   0.254E-01    0.563E-02
DAV:  19    -0.454542379780E+03   -0.41318E-04   -0.16206E-04 20440   0.154E-01    0.596E-02
DAV:  20    -0.454542397084E+03   -0.17303E-04   -0.51941E-05 16528   0.136E-01    0.512E-02
DAV:  21    -0.454542358054E+03    0.39030E-04   -0.37799E-05 15480   0.141E-01    0.367E-02
DAV:  22    -0.454542336377E+03    0.21677E-04   -0.25534E-05 14656   0.982E-02    0.318E-02
DAV:  23    -0.454542328025E+03    0.83515E-05   -0.19624E-05 14536   0.940E-02    0.282E-02
DAV:  24    -0.454542322412E+03    0.56134E-05   -0.18599E-05 14552   0.724E-02    0.266E-02
DAV:  25    -0.454542312729E+03    0.96823E-05   -0.11896E-05 14208   0.907E-02    0.219E-02
DAV:  26    -0.454542299429E+03    0.13300E-04   -0.16114E-05 13936   0.924E-02    0.932E-03
DAV:  27    -0.454542300872E+03   -0.14429E-05   -0.17967E-05 13624   0.758E-02
   1 F= -.45454230E+03 E0= -.45453690E+03  d E =-.108057E-01
```

### The Fermi surface

Counting the electrons on the fine mesh at 300 K puts the Fermi level −27 meV from VASP's. The sheets are:

| Band | Share of the zone filled | States per eV and cell | Speed (10⁶ m/s) | Width (eV) |
| --- | --- | --- | --- | --- |
| 141 | 0.985 | 0.379 | 0.33 | 2.35 |
| 142 | 0.708 | 0.937 | 0.72 | 2.62 |
| 143 | 0.307 | 1.15 | 0.55 | 2.68 |

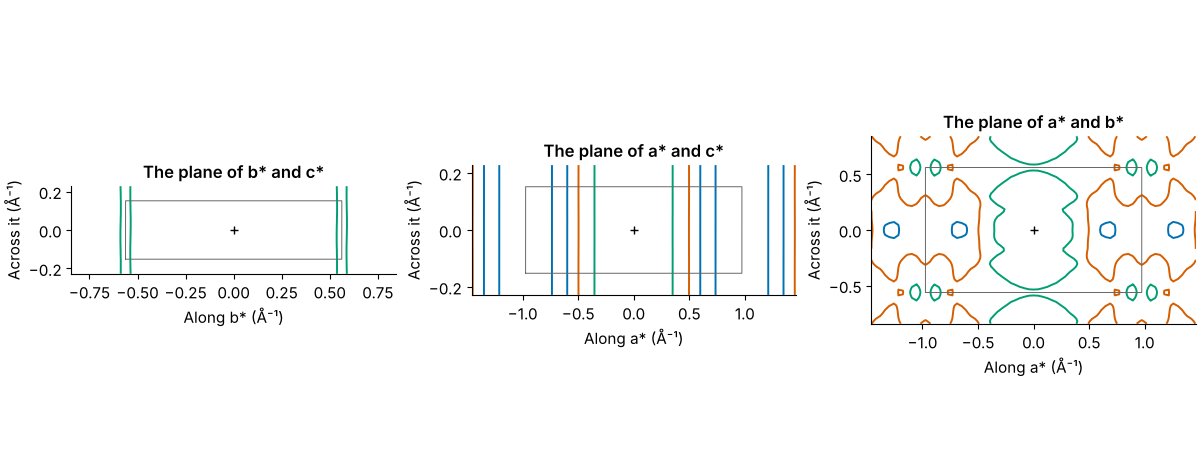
The Fermi surface of NaInAgHgO2 (S179), cut by three planes through Γ, which the cross marks. The grey outline is one cell of the reciprocal lattice, whose a*, b* and c* lie along the Cartesian directions (1.00, 0.00, 0.00), (0.00, 1.00, 0.00) and (0.00, 0.00, 1.00). A long, thin plane is stretched, so its two axes have different scales. Colours tell the bands apart.

### Conduction

With one time τ between collisions, σ/τ = e² ∑ vv (−∂f/∂E) over a unit volume. At 300 K, in 10¹⁹ S/(m s), it is:

```
   22.044     0.004     0.003
    0.004    15.870     0.009
    0.003     0.009     0.004
```

Each principal value gives a plasma energy ħ√(σ/τε₀). With one free path λ instead, σ/λ is the same sum with each term over its speed. In 10¹⁴ S/m² it is:

```
    3.299     0.000     0.000
    0.000     2.477     0.001
    0.000     0.001     0.001
```

3 bands cross the Fermi level, with 0.10 states per eV and atom and a root mean square speed of 0.60×10⁶ m/s. The unscreened plasma energies along the principal axes are 0.045, 2.8 and 3.3 eV. The product of the resistivity and the free path is 52×10⁻¹⁶ Ω m², the inverse of the mean σ/λ, which is for grains side by side.

| T (K) | Fermi level (meV) | States per eV and atom | σ/τ (S/(m s)) | σ/τ on the coarser mesh | S (μV/K) | S on the coarser mesh |
| --- | --- | --- | --- | --- | --- | --- |
| 300 | −27 | 0.103 | 1.26×10²⁰ | 8.88×10¹⁹ | +7.6 | +7.9 |
| 600 | −28 | 0.0985 | 1.27×10²⁰ | 9.11×10¹⁹ | +9.6 | +9.5 |
| 900 | −29 | 0.0966 | 1.27×10²⁰ | 9.32×10¹⁹ | +9.6 | +7.1 |

### Limits

The crystal conducts over twenty times worse along (0.00, 0.00, 1.00) than across it, so band transport hardly applies that way. Spin–orbit coupling, which is strong on Hg, may split bands and reshape the sheets. A mesh twice as coarse, on the same density, changes the mean σ/τ by 30%, and a Fourier series smooths the places where bands cross. Spin–orbit coupling is left out. The time between collisions wasn't calculated, since that needs the coupling to phonons, so no resistivity is predicted. One time for all carriers often gives a metal's Seebeck coefficient the wrong sign.
